# Simulated properties of Sc3Si2As3F32, polymorph S6

The nominal charges in Sc3Si2As3F32 are Sc +3, Si +4, As +5 and F -1. A structure search gave the polymorphs and their orderings their names. “The learned potential” is the interatomic potential of that search. Our DFT code, like VASP, is a plane-wave DFT code. These logs supplement a report on the compound, whose other calculations supply the inputs that aren't derived here.

S6, an ordered state, as relaxed in r²SCAN+rVV10 with no U, in fractional coordinates:
P1; a 7.370, b 7.511, c 11.319, α 74.2, β 78.7, γ 76.7
Sc 0.041 0.176 0.484
Sc 0.374 0.800 0.519
Sc 0.906 0.714 0.478
Si 0.000 0.077 0.861
Si 0.438 0.876 0.175
As 0.508 0.247 0.548
As 0.005 0.559 0.183
As 0.620 0.616 0.803
F 0.241 0.557 0.148
F 0.872 0.957 0.835
F 0.513 0.487 0.520
F 0.500 0.007 0.573
F 0.016 0.688 0.301
F 0.644 0.784 0.437
F 0.165 0.670 0.525
F 0.785 0.700 0.658
F 0.419 0.241 0.698
F 0.283 0.033 0.396
F 0.597 0.255 0.396
F 0.276 0.303 0.507
F 0.146 0.961 0.613
F 0.037 0.233 0.738
F 0.899 0.172 0.969
F 0.194 0.954 0.891
F 0.533 0.761 0.076
F 0.243 0.996 0.142
F 0.740 0.180 0.587
F 0.401 0.736 0.307
F 0.925 0.437 0.509
F 0.931 0.987 0.435
F 0.440 0.678 0.695
F 0.563 0.845 0.810
F 0.675 0.405 0.762
F 0.803 0.564 0.884
F 0.453 0.545 0.922
F 0.571 0.004 0.185
F 0.946 0.773 0.085
F 0.064 0.340 0.302
F 0.001 0.428 0.084
F 0.776 0.557 0.251
Sc has 6 or 7 F at 1.98–2.33 Å; Si has 4 F at 1.55–1.59 Å; As has 6 F at 1.69–1.89 Å.
By those neighbours, the Sc polyhedra share corners and edges with one another and form sheets; no two Si share an anion; no two As share an anion. All the bonds between cations and anions together form isolated groups and sheets.

A calculation below may use another cell or other axes, or relax the structure again.

## Charges and bonding of Sc3Si2As3F32 in polymorph S6

It is one ordered structure, in space group P1.

Bader's analysis divides space at the surfaces across which the electron density has no gradient, so that each nucleus has a basin. The basins were found in the density of all electrons, rebuilt from the projector-augmented waves, with the weights of Yu and Trinkle in critic2. The smooth valence density was then added up in them, since a grid can't resolve the cusps at the nuclei.

The cell has 40 atoms, and these vectors in Å, which fix the axes x, y and z and all fractional coordinates: a₁ = (7.3700, 0.0064, -0.0071); a₂ = (1.7231, 7.3108, 0.0070); a₃ = (2.2277, 2.6263, 10.7825). The density is that of r²SCAN+rVV10 in VASP at 600 eV, on a 3×3×2 mesh of k-points, and is tabulated on a grid of 108×108×162 points.

```
       N       E                     dE             d eps       ncg     rms          rms(c)
DAV:   1    -0.316009508673E+03   -0.31601E+03   -0.69422E+00  6320   0.198E+01    0.375E+00
DAV:   2    -0.315867186682E+03    0.14232E+00   -0.69925E-01  7000   0.667E+00    0.260E+00
DAV:   3    -0.315861733794E+03    0.54529E-02   -0.12512E-01  7064   0.245E+00    0.123E+00
DAV:   4    -0.315862021558E+03   -0.28776E-03   -0.20686E-02  6800   0.130E+00    0.301E-01
DAV:   5    -0.315861642033E+03    0.37953E-03   -0.52731E-03  7448   0.561E-01    0.954E-02
DAV:   6    -0.315861607008E+03    0.35026E-04   -0.91078E-04  7000   0.256E-01    0.441E-02
DAV:   7    -0.315861569833E+03    0.37174E-04   -0.61649E-05  4536   0.100E-01    0.220E-02
DAV:   8    -0.315861523151E+03    0.46682E-04   -0.21747E-05  3352   0.864E-02    0.788E-03
DAV:   9    -0.315861508449E+03    0.14702E-04   -0.12332E-04  4528   0.570E-02    0.745E-03
DAV:  10    -0.315861507200E+03    0.12490E-05   -0.25130E-05  3128   0.371E-02
   1 F= -.31586151E+03 E0= -.31586151E+03  d E =-.501574E-55
```

This is critic2's table, with the atoms in order of atomic number. Volumes are in bohr³, each of 0.14818 Å³. The last column has the valence electrons in each basin, and the columns cp, ncp and mult, which label the sites, aren't used. Nor are Pop and Lap, the sums of the whole density and its Laplacian, which the cusps spoil.

```
* Integrated atomic properties
# Integrable properties 1 to 4
# Id   cp   ncp   Name  Z   mult     Volume            Pop             Lap          electrons
  1    1    1      F    9   --   1.24958262E+02  9.91597299E+00  6.24656420E-01  7.64741291E+00
  2    2    2      F    9   --   1.29866269E+02  9.80595852E+00 -2.36201592E-02  7.82397942E+00
  3    3    3      F    9   --   8.39708676E+01  9.64419859E+00  3.36574557E-01  7.70508497E+00
  4    4    4      F    9   --   7.82940846E+01  9.76082027E+00  8.14688232E-01  7.71182165E+00
  5    5    5      F    9   --   9.67490658E+01  9.73100034E+00 -5.99885327E-02  7.72126747E+00
  6    6    6      F    9   --   9.34771937E+01  9.68847300E+00 -2.41207427E-01  7.73548939E+00
  7    7    7      F    9   --   1.04686400E+02  9.75175082E+00 -5.47025677E-02  7.73773575E+00
  8    8    8      F    9   --   9.68942652E+01  9.65687800E+00  7.17687443E-02  7.72221011E+00
  9    9    9      F    9   --   1.23548949E+02  9.76063093E+00 -1.30078670E-01  7.63555832E+00
  10   10   10     F    9   --   9.24022967E+01  9.66935448E+00  1.54446861E-01  7.72877194E+00
  11   11   11     F    9   --   1.26740680E+02  9.58257622E+00  6.03111691E-02  7.64596516E+00
  12   12   12     F    9   --   8.86212994E+01  9.71412745E+00 -2.60775488E-01  7.71313022E+00
  13   13   13     F    9   --   9.92238483E+01  9.71890184E+00 -2.53358585E-01  7.73248505E+00
  14   14   14     F    9   --   1.14953377E+02  9.86654997E+00  1.01536203E-01  7.83337956E+00
  15   15   15     F    9   --   1.45288984E+02  9.82594290E+00  2.34325174E-01  7.81608719E+00
  16   16   16     F    9   --   1.31246894E+02  9.84629257E+00  4.34394976E-01  7.82083081E+00
  17   17   17     F    9   --   1.26700537E+02  9.77050785E+00  6.45022683E-02  7.81444343E+00
  18   18   18     F    9   --   1.48788727E+02  9.80897643E+00 -8.22881575E-01  7.81896700E+00
  19   19   19     F    9   --   8.88521979E+01  9.69937579E+00 -1.19340494E-01  7.70475997E+00
  20   20   20     F    9   --   9.98372202E+01  9.78680337E+00  5.76786369E-01  7.83448879E+00
  21   21   21     F    9   --   8.93501177E+01  9.71707087E+00  5.99776831E-02  7.73809699E+00
  22   22   22     F    9   --   1.10541435E+02  9.67199088E+00 -7.04449118E-01  7.74529890E+00
  23   23   23     F    9   --   1.03054340E+02  9.66152074E+00  2.19939320E-01  7.71477300E+00
  24   24   24     F    9   --   9.96581582E+01  9.65480721E+00 -1.37506193E-01  7.63729618E+00
  25   25   25     F    9   --   1.03842652E+02  9.65249057E+00 -2.39999207E-02  7.66035971E+00
  26   26   26     F    9   --   1.27442696E+02  9.69442776E+00 -4.31583231E-01  7.65203537E+00
  27   27   27     F    9   --   1.53247144E+02  9.70853184E+00  5.87101023E-03  7.64908966E+00
  28   28   28     F    9   --   1.63484937E+02  9.80624303E+00 -6.53574392E-02  7.81867420E+00
  29   29   29     F    9   --   1.09040694E+02  9.63648407E+00  1.08242412E-01  7.66539017E+00
  30   30   30     F    9   --   9.89943046E+01  9.72775665E+00 -6.62213405E-02  7.71214274E+00
  31   31   31     F    9   --   1.46926115E+02  9.65582169E+00  3.59232337E-01  7.64884534E+00
  32   32   32     F    9   --   1.06740002E+02  9.70388677E+00 -5.81073612E-02  7.66410205E+00
  33   33   33     Si   14  --   1.90562914E+01  1.04779380E+01  3.49658122E-02  7.05783611E-01
  34   34   34     Si   14  --   1.95899453E+01  1.04600958E+01 -9.04418181E-02  7.05572917E-01
  35   35   35     Sc   21  --   5.71245996E+01  1.80485151E+01 -6.61003723E-02  8.71271715E+00
  36   36   36     Sc   21  --   5.49810736E+01  1.80341593E+01 -8.13256843E-01  8.71953486E+00
  37   37   37     Sc   21  --   5.60695771E+01  1.84114652E+01  1.17277941E+00  8.71817091E+00
  38   38   38     As   33  --   3.42194411E+01  2.83819074E+01 -7.58499689E-01  1.17258125E+01
  39   39   39     As   33  --   3.53883534E+01  2.82548941E+01 -5.41174804E-01  1.17496938E+01
  40   40   40     As   33  --   3.55112475E+01  2.89218455E+01  2.87652673E-01  1.17527391E+01
------------------------------------------------------------------------------------------------
  Sum                            3.91936454E+03  4.72286945E+02 -1.50623958E-12  3.09999998E+02
```

critic2 took 6.9 s, reading the grids included, with 16 threads (AMD EPYC).

The basins hold 310.000 of the cell's 310 valence electrons, and fill 580.79 of its 580.79 Å³. An atom's charge is the valence count that the calculation gives it, less the electrons N in its basin. Its radius is that of a sphere of the basin's volume.

| Site | Atoms | Fractional position | Valence | N | Charge (e) | Volume (Å³) | Radius (Å) |
| --- | --- | --- | --- | --- | --- | --- | --- |
| Sc1 | 1 | 0.041 0.176 0.484 | 11 | 8.713 | +2.287 | 8.47 | 1.26 |
| Sc2 | 1 | 0.374 0.800 0.519 | 11 | 8.720 | +2.280 | 8.15 | 1.25 |
| Sc3 | 1 | 0.906 0.714 0.478 | 11 | 8.718 | +2.282 | 8.31 | 1.26 |
| Si1 | 1 | 0.000 0.077 0.861 | 4 | 0.706 | +3.294 | 2.82 | 0.88 |
| Si2 | 1 | 0.438 0.876 0.175 | 4 | 0.706 | +3.294 | 2.90 | 0.88 |
| As1 | 1 | 0.508 0.247 0.548 | 15 | 11.726 | +3.274 | 5.07 | 1.07 |
| As2 | 1 | 0.005 0.559 0.183 | 15 | 11.750 | +3.250 | 5.24 | 1.08 |
| As3 | 1 | 0.620 0.616 0.803 | 15 | 11.753 | +3.247 | 5.26 | 1.08 |
| F1 | 1 | 0.241 0.557 0.148 | 7 | 7.647 | -0.647 | 18.52 | 1.64 |
| F2 | 1 | 0.872 0.957 0.835 | 7 | 7.824 | -0.824 | 19.24 | 1.66 |
| F3 | 1 | 0.513 0.487 0.520 | 7 | 7.705 | -0.705 | 12.44 | 1.44 |
| F4 | 1 | 0.500 0.007 0.573 | 7 | 7.712 | -0.712 | 11.60 | 1.40 |
| F5 | 1 | 0.016 0.688 0.301 | 7 | 7.721 | -0.721 | 14.34 | 1.51 |
| F6 | 1 | 0.644 0.784 0.437 | 7 | 7.736 | -0.736 | 13.85 | 1.49 |
| F7 | 1 | 0.165 0.670 0.525 | 7 | 7.738 | -0.738 | 15.51 | 1.55 |
| F8 | 1 | 0.785 0.700 0.658 | 7 | 7.722 | -0.722 | 14.36 | 1.51 |
| F9 | 1 | 0.419 0.241 0.698 | 7 | 7.636 | -0.636 | 18.31 | 1.64 |
| F10 | 1 | 0.283 0.033 0.396 | 7 | 7.729 | -0.729 | 13.69 | 1.48 |
| F11 | 1 | 0.597 0.255 0.396 | 7 | 7.646 | -0.646 | 18.78 | 1.65 |
| F12 | 1 | 0.276 0.303 0.507 | 7 | 7.713 | -0.713 | 13.13 | 1.46 |
| F13 | 1 | 0.146 0.961 0.613 | 7 | 7.732 | -0.732 | 14.70 | 1.52 |
| F14 | 1 | 0.037 0.233 0.738 | 7 | 7.833 | -0.833 | 17.03 | 1.60 |
| F15 | 1 | 0.899 0.172 0.969 | 7 | 7.816 | -0.816 | 21.53 | 1.73 |
| F16 | 1 | 0.194 0.954 0.891 | 7 | 7.821 | -0.821 | 19.45 | 1.67 |
| F17 | 1 | 0.533 0.761 0.076 | 7 | 7.814 | -0.814 | 18.78 | 1.65 |
| F18 | 1 | 0.243 0.996 0.142 | 7 | 7.819 | -0.819 | 22.05 | 1.74 |
| F19 | 1 | 0.740 0.180 0.587 | 7 | 7.705 | -0.705 | 13.17 | 1.46 |
| F20 | 1 | 0.401 0.736 0.307 | 7 | 7.835 | -0.835 | 14.79 | 1.52 |
| F21 | 1 | 0.925 0.437 0.509 | 7 | 7.738 | -0.738 | 13.24 | 1.47 |
| F22 | 1 | 0.931 0.987 0.435 | 7 | 7.745 | -0.745 | 16.38 | 1.58 |
| F23 | 1 | 0.440 0.678 0.695 | 7 | 7.715 | -0.715 | 15.27 | 1.54 |
| F24 | 1 | 0.563 0.845 0.810 | 7 | 7.637 | -0.637 | 14.77 | 1.52 |
| F25 | 1 | 0.675 0.405 0.762 | 7 | 7.660 | -0.660 | 15.39 | 1.54 |
| F26 | 1 | 0.803 0.564 0.884 | 7 | 7.652 | -0.652 | 18.89 | 1.65 |
| F27 | 1 | 0.453 0.545 0.922 | 7 | 7.649 | -0.649 | 22.71 | 1.76 |
| F28 | 1 | 0.571 0.004 0.185 | 7 | 7.819 | -0.819 | 24.23 | 1.79 |
| F29 | 1 | 0.946 0.773 0.085 | 7 | 7.665 | -0.665 | 16.16 | 1.57 |
| F30 | 1 | 0.064 0.340 0.302 | 7 | 7.712 | -0.712 | 14.67 | 1.52 |
| F31 | 1 | 0.001 0.428 0.084 | 7 | 7.649 | -0.649 | 21.77 | 1.73 |
| F32 | 1 | 0.776 0.557 0.251 | 7 | 7.664 | -0.664 | 15.82 | 1.56 |

For an error bar the charges were found again in r²SCAN with lighter settings: 500 eV, a 2×2×1 mesh, a grid of 90×90×144 points and no rVV10.

```
* Integrated atomic properties
# Integrable properties 1 to 4
# Id   cp   ncp   Name  Z   mult     Volume            Pop             Lap          electrons
  1    1    1      F    9   --   1.22996179E+02  9.63343232E+00  3.44748336E-01  7.64551929E+00
  2    2    2      F    9   --   1.29184972E+02  9.79281247E+00  1.03650466E-02  7.82151681E+00
  3    3    3      F    9   --   8.36672428E+01  9.89741796E+00  2.34884708E+00  7.70303580E+00
  4    4    4      F    9   --   7.82140691E+01  9.63851980E+00  1.39363624E+00  7.71087778E+00
  5    5    5      F    9   --   9.75262089E+01  9.64899477E+00 -5.02527283E-02  7.72481578E+00
  6    6    6      F    9   --   9.34878638E+01  9.73317440E+00  4.89285769E-01  7.73621164E+00
  7    7    7      F    9   --   1.04165888E+02  9.68187929E+00  1.04841724E-01  7.73826558E+00
  8    8    8      F    9   --   9.68346978E+01  9.69449488E+00 -8.09261415E-02  7.72488883E+00
  9    9    9      F    9   --   1.20777190E+02  9.53467733E+00  2.87071384E-01  7.63670860E+00
  10   10   10     F    9   --   9.21174540E+01  9.72730711E+00  6.20807108E-01  7.72982155E+00
  11   11   11     F    9   --   1.25383248E+02  9.79770979E+00 -1.09498454E+00  7.64676667E+00
  12   12   12     F    9   --   8.87533514E+01  9.84984386E+00 -7.83207739E-01  7.71312817E+00
  13   13   13     F    9   --   9.89735312E+01  9.65768317E+00  1.69916842E-01  7.73430107E+00
  14   14   14     F    9   --   1.14464479E+02  9.78930359E+00  1.99278425E-01  7.83197250E+00
  15   15   15     F    9   --   1.42691188E+02  9.74615545E+00  2.10128532E-01  7.81347882E+00
  16   16   16     F    9   --   1.29225582E+02  9.74746139E+00 -3.36459077E-01  7.81855948E+00
  17   17   17     F    9   --   1.25590220E+02  9.81510457E+00  9.15573999E-02  7.81188930E+00
  18   18   18     F    9   --   1.45725486E+02  9.75913713E+00 -2.53467279E-01  7.81575720E+00
  19   19   19     F    9   --   8.88486388E+01  9.58989517E+00  4.20592856E-01  7.70434819E+00
  20   20   20     F    9   --   1.00105479E+02  9.96312760E+00  5.93631702E-01  7.83364551E+00
  21   21   21     F    9   --   8.92821625E+01  9.63781290E+00  1.87983975E-02  7.73872380E+00
  22   22   22     F    9   --   1.09199356E+02  9.71720394E+00 -1.85001082E-01  7.74656349E+00
  23   23   23     F    9   --   1.03546068E+02  9.73337193E+00  1.48261231E-01  7.71749298E+00
  24   24   24     F    9   --   9.85710259E+01  9.58398514E+00  4.56074602E-01  7.63513913E+00
  25   25   25     F    9   --   1.02253300E+02  9.57644933E+00  5.33979989E-01  7.65799599E+00
  26   26   26     F    9   --   1.25628613E+02  9.65484864E+00  6.05844060E-01  7.65114095E+00
  27   27   27     F    9   --   1.48765350E+02  9.69560475E+00  7.09851399E-02  7.64798027E+00
  28   28   28     F    9   --   1.60143236E+02  9.71125507E+00  2.27348510E-01  7.81636205E+00
  29   29   29     F    9   --   1.07806996E+02  9.63284901E+00  1.19354863E-01  7.66385050E+00
  30   30   30     F    9   --   9.88162113E+01  9.61484673E+00 -1.79392685E-02  7.71390665E+00
  31   31   31     F    9   --   1.48066476E+02  9.61694573E+00  2.76292671E-01  7.64889704E+00
  32   32   32     F    9   --   1.05644484E+02  9.82718349E+00  2.51806311E-01  7.66240210E+00
  33   33   33     Si   14  --   1.92720468E+01  1.31267640E+01 -6.62450074E-01  7.12936831E-01
  34   34   34     Si   14  --   1.96374101E+01  1.05584380E+01 -3.83890963E-01  7.12383075E-01
  35   35   35     Sc   21  --   5.70605269E+01  1.78437248E+01 -1.69576598E-01  8.70913027E+00
  36   36   36     Sc   21  --   5.50635190E+01  1.82931298E+01  6.63142923E-02  8.71748554E+00
  37   37   37     Sc   21  --   5.61547848E+01  1.78763524E+01 -2.06017161E-01  8.71655717E+00
  38   38   38     As   33  --   3.41884630E+01  2.93095203E+01 -3.38131611E+00  1.17283853E+01
  39   39   39     As   33  --   3.52617299E+01  2.81654451E+01 -3.87027189E-01  1.17485629E+01
  40   40   40     As   33  --   3.54350996E+01  2.83200379E+01 -1.09235107E+00  1.17527811E+01
  41    --   --    ??   --  --   2.44326845E-01  2.18363540E-04  5.29212647E-02  2.17985486E-04
  42    --   --    ??   --  --   1.54967924E-01  1.20907125E-04 -2.08204914E-02  1.21147771E-04
  43    --   --    ??   --  --   3.84991979E-01  2.84827713E-04 -1.79466490E-01  2.83944736E-04
  44    --   --    ??   --  --   1.56063618E+00  5.00673108E-04 -6.16569168E-02  4.95750871E-04
  45    --   --    ??   --  --   1.47717117E+00  4.97141154E-04 -1.34316701E-01  4.93620617E-04
  46    --   --    ??   --  --   1.21359352E+00  5.03101125E-04  3.56378594E-02  5.00251052E-04
  47    --   --    ??   --  --   4.96305400E-01  2.18054521E-04 -2.68090326E-01  2.16965172E-04
  48    --   --    ??   --  --   4.91978053E-01  2.51219546E-04 -1.19521852E-01  2.51883404E-04
  49    --   --    ??   --  --   1.52156541E+00  3.89644047E-04 -4.45732256E-02  3.88747214E-04
  50    --   --    ??   --  --   2.27358545E-01  7.27009762E-05 -3.27981492E-02  7.33271817E-05
  51    --   --    ??   --  --   9.79159648E-01  2.26884869E-04  4.36005402E-02  2.24715127E-04
  52    --   --    ??   --  --   1.09374369E+00  2.44561521E-04  4.31314888E-02  2.43992424E-04
  53    --   --    ??   --  --   1.94710066E-01  6.44742218E-05 -1.25129763E-03  6.48409934E-05
  54    --   --    ??   --  --   2.41477601E+00  2.93632163E-04  9.22496069E-03  2.86794795E-04
  55    --   --    ??   --  --   2.05182852E+00  2.70170991E-04 -2.56322423E-01  2.67232625E-04
  56    --   --    ??   --  --   2.35288552E+00  2.49249664E-04 -3.67224289E-02  2.45162142E-04
  57    --   --    ??   --  --   2.35467066E+00  2.11522706E-04 -5.29086594E-02  2.08087758E-04
  58    --   --    ??   --  --   2.70047599E+00  3.16664518E-04 -2.09817877E-01  3.14907413E-04
  59    --   --    ??   --  --   8.11233818E-01  1.59539392E-04 -1.03061363E-02  1.57729518E-04
  60    --   --    ??   --  --   7.74290367E-01  8.75571719E-05  7.39129829E-02  8.78901199E-05
  61    --   --    ??   --  --   1.36027150E+00  1.48067108E-04 -1.26631139E-02  1.46648943E-04
  62    --   --    ??   --  --   1.86628543E+00  1.63711882E-04  3.97154720E-02  1.61894782E-04
  63    --   --    ??   --  --   1.93746551E+00  1.60924824E-04  4.58617912E-02  1.57907950E-04
  64    --   --    ??   --  --   7.59472231E-01  1.00685987E-04  3.73822079E-02  9.99651795E-05
  65    --   --    ??   --  --   7.35306448E-01  5.83159792E-05  7.26941053E-02  5.76364949E-05
  66    --   --    ??   --  --   4.74047500E-01  3.54919845E-05  1.59156610E-02  3.47835860E-05
  67    --   --    ??   --  --   2.01197279E-01  1.47353184E-05 -3.66374054E-03  1.45858322E-05
------------------------------------------------------------------------------------------------
  Sum                            3.91936454E+03  4.74199764E+02  6.24225064E-13  3.10000004E+02
```

critic2 took 4.1 s, reading the grids included, with 16 threads (AMD EPYC).

Then they were found with those settings in the hybrid HSE06.

```
       N       E                     dE             d eps       ncg     rms          rms(c)
DAV:   1    -0.285692138550E+03   -0.28569E+03   -0.51880E+00  2320   0.170E+01    0.427E+00
DAV:   2    -0.285745198997E+03   -0.53060E-01   -0.50624E-01  2508   0.571E+00    0.332E+00
DAV:   3    -0.285735296405E+03    0.99026E-02   -0.42096E-02  2612   0.120E+00    0.249E+00
DAV:   4    -0.285729641109E+03    0.56553E-02   -0.34039E-03  1324   0.485E-01    0.185E+00
DAV:   5    -0.285726570469E+03    0.30706E-02   -0.31832E-03  1316   0.382E-01    0.136E+00
DAV:   6    -0.285724903322E+03    0.16671E-02   -0.97134E-04   956   0.329E-01    0.101E+00
DAV:   7    -0.285724024356E+03    0.87897E-03   -0.10674E-03   916   0.317E-01    0.746E-01
DAV:   8    -0.285723577877E+03    0.44648E-03   -0.83949E-04   844   0.300E-01    0.547E-01
DAV:   9    -0.285723364278E+03    0.21360E-03   -0.77398E-04   788   0.281E-01    0.402E-01
DAV:  10    -0.285723270959E+03    0.93318E-04   -0.65333E-04   764   0.268E-01    0.293E-01
DAV:  11    -0.285723238807E+03    0.32153E-04   -0.55245E-04   764   0.237E-01    0.214E-01
DAV:  12    -0.285723234194E+03    0.46132E-05   -0.43605E-04   752   0.222E-01    0.155E-01
DAV:  13    -0.285723241227E+03   -0.70333E-05   -0.34608E-04   752   0.188E-01    0.113E-01
DAV:  14    -0.285723251627E+03   -0.10401E-04   -0.26361E-04   752   0.173E-01
   1 F= -.28572325E+03 E0= -.28572325E+03  d E =-.101715E-38
```

```
* Integrated atomic properties
# Integrable properties 1 to 4
# Id   cp   ncp   Name  Z   mult     Volume            Pop             Lap          electrons
  1    1    1      F    9   --   1.23180438E+02  9.64221872E+00  3.37290501E-01  7.65466659E+00
  2    2    2      F    9   --   1.29041809E+02  9.79042351E+00  5.50935148E-02  7.81918197E+00
  3    3    3      F    9   --   8.36945577E+01  9.90611487E+00  2.39520182E+00  7.71198345E+00
  4    4    4      F    9   --   7.82556283E+01  9.64727465E+00  1.30299104E+00  7.71977106E+00
  5    5    5      F    9   --   9.75740256E+01  9.66168418E+00 -4.62368937E-02  7.73748868E+00
  6    6    6      F    9   --   9.36715772E+01  9.75161817E+00  5.36581093E-01  7.75434926E+00
  7    7    7      F    9   --   1.04349102E+02  9.70031762E+00  1.02762258E-01  7.75625531E+00
  8    8    8      F    9   --   9.69562699E+01  9.70771391E+00 -7.04811635E-02  7.73809457E+00
  9    9    9      F    9   --   1.21082185E+02  9.54349005E+00  3.43689880E-01  7.64567178E+00
  10   10   10     F    9   --   9.23105593E+01  9.74711770E+00  5.72254625E-01  7.74912196E+00
  11   11   11     F    9   --   1.25679926E+02  9.80674413E+00 -1.00646067E+00  7.65586537E+00
  12   12   12     F    9   --   8.85070904E+01  9.85899628E+00 -7.58563352E-01  7.72234721E+00
  13   13   13     F    9   --   9.92759537E+01  9.67770183E+00  2.22071105E-01  7.75383704E+00
  14   14   14     F    9   --   1.14413439E+02  9.78735121E+00  1.17218391E-01  7.82994585E+00
  15   15   15     F    9   --   1.42533816E+02  9.74381655E+00  2.22618876E-01  7.81100886E+00
  16   16   16     F    9   --   1.29151889E+02  9.74509008E+00 -3.76544461E-01  7.81625193E+00
  17   17   17     F    9   --   1.25495426E+02  9.81240467E+00  8.68016726E-02  7.80939382E+00
  18   18   18     F    9   --   1.45791847E+02  9.75684399E+00 -2.44310421E-01  7.81332059E+00
  19   19   19     F    9   --   8.89087441E+01  9.59897507E+00  4.52489674E-01  7.71352223E+00
  20   20   20     F    9   --   1.00040608E+02  9.96182337E+00  6.85005221E-01  7.83241572E+00
  21   21   21     F    9   --   8.94940682E+01  9.65637141E+00  2.45772673E-02  7.75695750E+00
  22   22   22     F    9   --   1.09412781E+02  9.73546363E+00 -1.42000105E-01  7.76436668E+00
  23   23   23     F    9   --   1.03726805E+02  9.74651216E+00  1.23610592E-01  7.73059277E+00
  24   24   24     F    9   --   9.86053142E+01  9.59233631E+00  4.41304294E-01  7.64397575E+00
  25   25   25     F    9   --   1.02320662E+02  9.58477774E+00  5.41298337E-01  7.66673902E+00
  26   26   26     F    9   --   1.25809467E+02  9.66322034E+00  6.69323460E-01  7.66003683E+00
  27   27   27     F    9   --   1.49187605E+02  9.70437973E+00  8.09832295E-02  7.65723792E+00
  28   28   28     F    9   --   1.60334523E+02  9.70903499E+00  2.41238708E-01  7.81382924E+00
  29   29   29     F    9   --   1.07875181E+02  9.64086220E+00  1.68075157E-01  7.67245661E+00
  30   30   30     F    9   --   9.88154452E+01  9.62684146E+00 -2.93517216E-02  7.72578776E+00
  31   31   31     F    9   --   1.47887102E+02  9.62573787E+00  2.48569775E-01  7.65798951E+00
  32   32   32     F    9   --   1.05732028E+02  9.83565268E+00  2.48393930E-01  7.67127477E+00
  33   33   33     Si   14  --   1.93504786E+01  1.31367506E+01 -7.08003411E-01  7.22542830E-01
  34   34   34     Si   14  --   1.97099072E+01  1.05683312E+01 -3.82483796E-01  7.21946945E-01
  35   35   35     Sc   21  --   5.65123444E+01  1.77909293E+01 -1.20851188E-01  8.65723975E+00
  36   36   36     Sc   21  --   5.45472746E+01  1.82402263E+01 -2.23382227E-03  8.66546213E+00
  37   37   37     Sc   21  --   5.55309408E+01  1.78251751E+01 -2.77466429E-01  8.66623299E+00
  38   38   38     As   33  --   3.36600721E+01  2.92681773E+01 -3.51494837E+00  1.16853057E+01
  39   39   39     As   33  --   3.46565602E+01  2.81214355E+01 -3.71941533E-01  1.17028817E+01
  40   40   40     As   33  --   3.48365922E+01  2.82758107E+01 -1.07651160E+00  1.17068317E+01
  41    --   --    ??   --  --   2.33154692E-01  2.02193676E-04  6.51859459E-02  2.01587859E-04
  42    --   --    ??   --  --   1.56204179E-01  1.16515201E-04 -1.66650930E-02  1.16579686E-04
  43    --   --    ??   --  --   3.86839899E-01  2.81640914E-04 -1.81729906E-01  2.80745508E-04
  44    --   --    ??   --  --   1.57442365E+00  4.88603900E-04 -6.14384247E-02  4.83673488E-04
  45    --   --    ??   --  --   1.47693479E+00  4.74106893E-04 -1.52985690E-01  4.70348291E-04
  46    --   --    ??   --  --   1.20273375E+00  4.91594774E-04  3.39602055E-02  4.88590689E-04
  47    --   --    ??   --  --   4.85167418E-01  2.12473567E-04 -2.70899810E-01  2.11083028E-04
  48    --   --    ??   --  --   5.17868638E-01  2.31944557E-04 -1.83753507E-02  2.31798014E-04
  49    --   --    ??   --  --   4.91718947E-01  2.36712761E-04 -1.21935338E-01  2.37057785E-04
  50    --   --    ??   --  --   1.60476944E+00  4.00088646E-04 -4.42268138E-02  3.96922551E-04
  51    --   --    ??   --  --   2.28024014E-01  7.06174945E-05 -3.17202354E-02  7.07988939E-05
  52    --   --    ??   --  --   9.89480695E-01  2.18737879E-04  4.43464401E-02  2.16168285E-04
  53    --   --    ??   --  --   1.09736460E+00  2.37835043E-04  4.43186438E-02  2.35465401E-04
  54    --   --    ??   --  --   2.08888229E-01  6.55038010E-05 -2.07698729E-03  6.56347919E-05
  55    --   --    ??   --  --   2.54162031E+00  3.03332213E-04  4.27814165E-03  2.94465096E-04
  56    --   --    ??   --  --   2.06114659E+00  2.65540097E-04 -2.60202607E-01  2.58818611E-04
  57    --   --    ??   --  --   2.38327027E+00  2.37466607E-04 -3.67481374E-02  2.31191592E-04
  58    --   --    ??   --  --   2.36271726E+00  2.04174379E-04 -5.10991284E-02  1.96595545E-04
  59    --   --    ??   --  --   2.68534012E+00  3.12586946E-04 -2.12239248E-01  3.00681681E-04
  60    --   --    ??   --  --   7.97997899E-01  1.55914911E-04 -8.96828788E-03  1.52300843E-04
  61    --   --    ??   --  --   1.36185635E+00  1.44137339E-04 -1.35441649E-02  1.39124689E-04
  62    --   --    ??   --  --   2.16310441E+00  1.76925459E-04  3.12595889E-02  1.69733828E-04
  63    --   --    ??   --  --   7.52298619E-01  9.82655976E-05  3.80147500E-02  9.57569142E-05
  64    --   --    ??   --  --   1.96323214E+00  1.53837632E-04  4.21019219E-02  1.48304131E-04
  65    --   --    ??   --  --   4.77803345E-01  4.32442147E-05  2.06769984E-03  4.14530898E-05
  66    --   --    ??   --  --   7.50124054E-01  5.70663477E-05  7.12059553E-02  5.44091880E-05
  67    --   --    ??   --  --   4.90413535E-01  3.55548840E-05  1.70604547E-02  3.36017577E-05
------------------------------------------------------------------------------------------------
  Sum                            3.91936454E+03  4.74201664E+02 -9.34655131E-13  3.10000004E+02
```

The error bar is the root of the sum of the squares of the two changes in each element's mean. It covers the settings and the choice between these two functionals, and not the choice of how to divide space.

| Element | First run (e) | Lighter settings (e) | HSE06 (e) | ± |
| --- | --- | --- | --- | --- |
| Sc | +2.283 | +2.286 | +2.337 | 0.051 |
| Si | +3.294 | +3.287 | +3.278 | 0.012 |
| As | +3.257 | +3.257 | +3.302 | 0.045 |
| F | -0.725 | -0.725 | -0.733 | 0.008 |

Hirshfeld's rule divides space otherwise. It shares the density at each point among the atoms in proportion to their free, neutral densities, and usually gives smaller charges. Here it was applied to the smooth valence density of the first run.

```
* Integrated atomic properties
# Integrable properties 1 to 4
# Id   cp   ncp   Name  Z   mult     Volume            Pop             Lap          electrons
  1    1    1      F    9   --   9.19835944E+01  9.42390356E+00 -1.74723910E+00  7.17071532E+00
  2    2    2      F    9   --   8.57232338E+01  9.13322401E+00 -2.12996979E+00  7.14068182E+00
  3    3    3      F    9   --   6.03890449E+01  9.07109197E+00 -2.23197135E+00  7.14531749E+00
  4    4    4      F    9   --   5.68293586E+01  9.17717234E+00 -2.29936640E+00  7.14130252E+00
  5    5    5      F    9   --   6.42107478E+01  9.16797714E+00 -2.27572696E+00  7.16691311E+00
  6    6    6      F    9   --   6.27783591E+01  9.18795508E+00 -2.11707803E+00  7.23519723E+00
  7    7    7      F    9   --   6.51860375E+01  9.24089724E+00 -2.16852415E+00  7.22711434E+00
  8    8    8      F    9   --   6.42937480E+01  9.09665203E+00 -2.28712190E+00  7.17006647E+00
  9    9    9      F    9   --   9.17405186E+01  9.27036596E+00 -1.71190229E+00  7.16102596E+00
  10   10   10     F    9   --   6.41766255E+01  9.17270200E+00 -2.10835812E+00  7.23236163E+00
  11   11   11     F    9   --   9.32640893E+01  9.07997228E+00 -1.77023002E+00  7.15859377E+00
  12   12   12     F    9   --   6.15694785E+01  9.13221944E+00 -2.28831598E+00  7.14340795E+00
  13   13   13     F    9   --   6.56626084E+01  9.21865543E+00 -2.11642765E+00  7.23250726E+00
  14   14   14     F    9   --   7.42974229E+01  9.17345060E+00 -2.32217044E+00  7.13078350E+00
  15   15   15     F    9   --   9.89428751E+01  9.16019736E+00 -2.08807751E+00  7.13982700E+00
  16   16   16     F    9   --   8.64903453E+01  9.17614397E+00 -2.12933783E+00  7.14023358E+00
  17   17   17     F    9   --   8.53254234E+01  9.09778248E+00 -2.11615618E+00  7.13099922E+00
  18   18   18     F    9   --   9.48138563E+01  9.13048851E+00 -2.15525970E+00  7.13009365E+00
  19   19   19     F    9   --   6.32993546E+01  9.12902778E+00 -2.21209551E+00  7.14688031E+00
  20   20   20     F    9   --   6.69587268E+01  9.06643414E+00 -2.50138950E+00  7.10539035E+00
  21   21   21     F    9   --   6.10462128E+01  9.22149421E+00 -2.10690025E+00  7.24277036E+00
  22   22   22     F    9   --   6.78635920E+01  9.15711018E+00 -2.16616649E+00  7.23069662E+00
  23   23   23     F    9   --   6.76655666E+01  9.10931471E+00 -2.22794865E+00  7.17136751E+00
  24   24   24     F    9   --   7.96876517E+01  9.17299438E+00 -1.66735719E+00  7.17120867E+00
  25   25   25     F    9   --   7.66271002E+01  9.15138428E+00 -1.80124217E+00  7.17411754E+00
  26   26   26     F    9   --   9.36726558E+01  9.20215622E+00 -1.68167925E+00  7.17540694E+00
  27   27   27     F    9   --   1.09368567E+02  9.22362643E+00 -1.66191678E+00  7.17981160E+00
  28   28   28     F    9   --   1.05952410E+02  9.12805428E+00 -2.14498754E+00  7.12986956E+00
  29   29   29     F    9   --   8.01843516E+01  9.12662482E+00 -1.83878542E+00  7.17063011E+00
  30   30   30     F    9   --   6.70735931E+01  9.16990016E+00 -2.26021747E+00  7.16409737E+00
  31   31   31     F    9   --   1.04717339E+02  9.16391373E+00 -1.66216818E+00  7.17274035E+00
  32   32   32     F    9   --   7.84351052E+01  9.19342803E+00 -1.85349721E+00  7.16831019E+00
  33   33   33     Si   14  --   2.07565120E+02  1.31996583E+01  8.79723825E+00  3.46923802E+00
  34   34   34     Si   14  --   2.07181831E+02  1.31600866E+01  8.69185458E+00  3.44728700E+00
  35   35   35     Sc   21  --   1.85446096E+02  1.97180452E+01  7.35376624E+00  1.03825141E+01
  36   36   36     Sc   21  --   1.79724101E+02  1.97240436E+01  7.46974998E+00  1.04091479E+01
  37   37   37     Sc   21  --   2.00638772E+02  2.00650980E+01  7.20959328E+00  1.03723349E+01
  38   38   38     As   33  --   1.27744863E+02  3.08996598E+01  8.77402121E+00  1.41597824E+01
  39   39   39     As   33  --   1.62808047E+02  3.07633831E+01  8.76689017E+00  1.41774947E+01
  40   40   40     As   33  --   1.58026116E+02  3.14306554E+01  8.78647129E+00  1.41817600E+01
------------------------------------------------------------------------------------------------
  Sum                            3.91936454E+03  4.72286945E+02  2.97895042E-12  3.09999998E+02
```

critic2 took 8.5 s, reading the grids included, with 16 threads (AMD EPYC).

| Element | Valence | Mean N | Hirshfeld charge (e) | Bader charge (e) |
| --- | --- | --- | --- | --- |
| Sc | 11 | 10.388 | +0.612 | +2.283 |
| Si | 4 | 3.458 | +0.542 | +3.294 |
| As | 15 | 14.173 | +0.827 | +3.257 |
| F | 7 | 7.169 | -0.169 | -0.725 |

The nominal charges are oxidation states that were assumed with the composition, and not calculated, so they need not be this structure's. Against them the mean Bader charges are Sc +2.28 for +3 (76%), Si +3.29 for +4 (82%), As +3.26 for +5 (65%) and F -0.73 for -1 (73%).

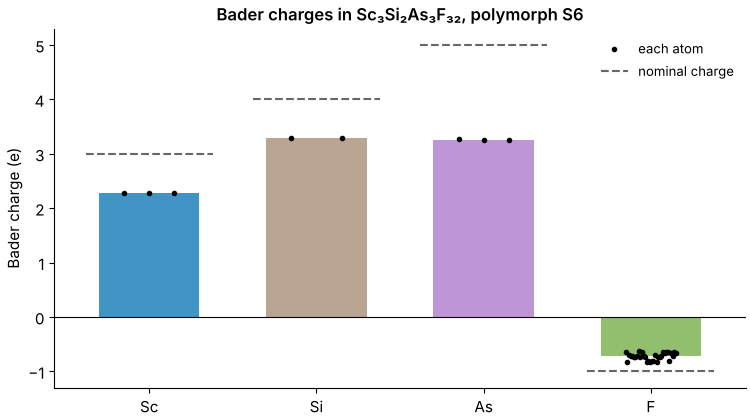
The Bader charge of each atom (dots) and each element's mean (bars), with the assumed nominal charges (dashed).

Neighbours are pairs with no third atom in the sphere that they span, and within 1.2 times either atom's nearest distance, with each distance scaled by the two covalent radii. A contact with under a fifth of the density of the densest one between the same elements is left out, as is one whose line dips twice. Along each pair's straight line the density of all electrons was interpolated, and its least value found. That lies close to the bond critical point of an unbent bond. It is low where closed shells touch, and higher where electrons are shared. Its place divides the distance into two radii.

| Pair | Distance (Å) | In the cell | Least density (e/Å³) | First radius (Å) | Second radius (Å) |
| --- | --- | --- | --- | --- | --- |
| Si2–F17 | 1.553 | 1 | 1.181 | 0.65 | 0.90 |
| Si1–F15 | 1.557 | 1 | 1.168 | 0.65 | 0.90 |
| Si2–F28 | 1.558 | 1 | 1.165 | 0.65 | 0.90 |
| Si1–F16 | 1.559 | 1 | 1.160 | 0.65 | 0.90 |
| Si2–F18 | 1.559 | 1 | 1.160 | 0.65 | 0.90 |
| Si1–F2 | 1.560 | 1 | 1.157 | 0.66 | 0.90 |
| Si1–F14 | 1.577 | 1 | 1.095 | 0.66 | 0.91 |
| Si2–F20 | 1.592 | 1 | 1.040 | 0.67 | 0.92 |
| As2–F31 | 1.686 | 1 | 1.284 | 0.81 | 0.88 |
| As1–F9 | 1.689 | 1 | 1.280 | 0.81 | 0.88 |
| As3–F27 | 1.689 | 1 | 1.273 | 0.81 | 0.88 |
| As3–F26 | 1.690 | 1 | 1.271 | 0.81 | 0.88 |
| As3–F24 | 1.693 | 1 | 1.266 | 0.81 | 0.88 |
| As1–F11 | 1.702 | 1 | 1.243 | 0.80 | 0.90 |
| As2–F1 | 1.702 | 1 | 1.239 | 0.82 | 0.89 |
| As2–F29 | 1.703 | 1 | 1.225 | 0.82 | 0.89 |
| As3–F25 | 1.711 | 1 | 1.207 | 0.82 | 0.89 |
| As2–F32 | 1.716 | 1 | 1.194 | 0.82 | 0.89 |
| As1–F3 | 1.754 | 1 | 1.059 | 0.82 | 0.93 |
| As1–F4 | 1.760 | 1 | 1.043 | 0.83 | 0.93 |
| As1–F19 | 1.775 | 1 | 1.009 | 0.83 | 0.94 |
| As1–F12 | 1.782 | 1 | 0.989 | 0.84 | 0.94 |
| As2–F30 | 1.844 | 1 | 0.839 | 0.87 | 0.98 |
| As3–F23 | 1.872 | 1 | 0.782 | 0.88 | 0.99 |
| As2–F5 | 1.876 | 1 | 0.777 | 0.88 | 0.99 |
| As3–F8 | 1.894 | 1 | 0.739 | 0.89 | 1.00 |
| Sc1–F13 | 1.984 | 1 | 0.599 | 1.01 | 0.97 |
| Sc2–F7 | 1.986 | 1 | 0.573 | 1.01 | 0.97 |
| Sc3–F6 | 1.987 | 1 | 0.569 | 1.01 | 0.97 |
| Sc2–F10 | 1.989 | 1 | 0.588 | 1.01 | 0.97 |
| Sc3–F21 | 1.991 | 1 | 0.560 | 1.02 | 0.98 |
| Sc3–F7 | 2.010 | 1 | 0.533 | 1.03 | 0.98 |
| Sc3–F22 | 2.019 | 1 | 0.522 | 1.03 | 0.99 |
| Sc2–F6 | 2.020 | 1 | 0.524 | 1.03 | 0.99 |
| Sc1–F22 | 2.025 | 1 | 0.519 | 1.03 | 0.99 |
| Sc1–F21 | 2.025 | 1 | 0.515 | 1.03 | 0.99 |
| Sc3–F8 | 2.044 | 1 | 0.466 | 1.04 | 1.00 |
| Sc3–F5 | 2.052 | 1 | 0.461 | 1.05 | 1.01 |
| Sc2–F23 | 2.056 | 1 | 0.455 | 1.05 | 1.01 |
| Sc1–F10 | 2.078 | 1 | 0.459 | 1.04 | 1.04 |
| Sc1–F30 | 2.093 | 1 | 0.405 | 1.07 | 1.03 |
| Sc2–F13 | 2.116 | 1 | 0.414 | 1.06 | 1.06 |
| Sc1–F12 | 2.246 | 1 | 0.261 | 1.12 | 1.12 |
| Sc2–F4 | 2.251 | 1 | 0.255 | 1.13 | 1.13 |
| Sc1–F19 | 2.294 | 1 | 0.232 | 1.15 | 1.15 |
| Sc2–F3 | 2.334 | 1 | 0.197 | 1.17 | 1.17 |

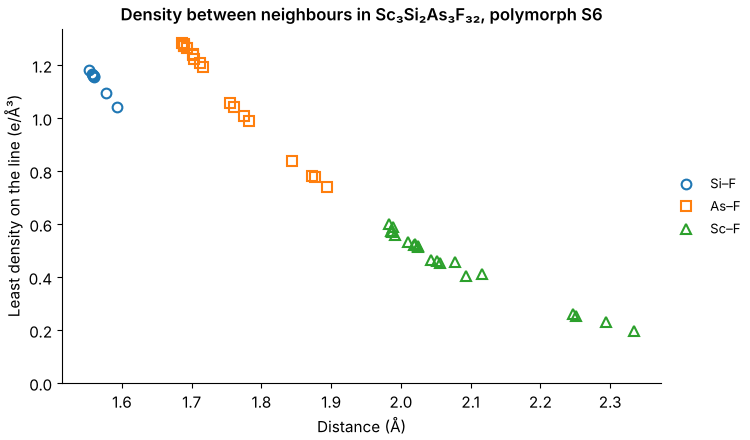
The least electron density on the straight line between each pair of neighbours, against their distance.

This is the density in e/Å³ along the densest contact of each pair of elements, against the share of the way from the first atom to the second.

| Share | Si–F, 1.55 Å | As–F, 1.69 Å | Sc–F, 1.98 Å |
| --- | --- | --- | --- |
| 0.15 | 39.2 | 72.7 | 12.1 |
| 0.20 | 17.1 | 34.5 | 7.49 |
| 0.25 | 7.05 | 14.1 | 5.41 |
| 0.30 | 3.05 | 5.79 | 3.38 |
| 0.35 | 1.62 | 2.72 | 1.95 |
| 0.40 | 1.21 | 1.64 | 1.12 |
| 0.45 | 1.22 | 1.31 | 0.724 |
| 0.50 | 1.43 | 1.31 | 0.6 |
| 0.55 | 1.82 | 1.5 | 0.663 |
| 0.60 | 2.4 | 1.91 | 0.907 |
| 0.65 | 3.26 | 2.54 | 1.4 |
| 0.70 | 4.53 | 3.57 | 2.25 |
| 0.75 | 6.33 | 5.14 | 3.72 |
| 0.80 | 8.65 | 7.32 | 6.12 |
| 0.85 | 11.8 | 10.1 | 9.55 |

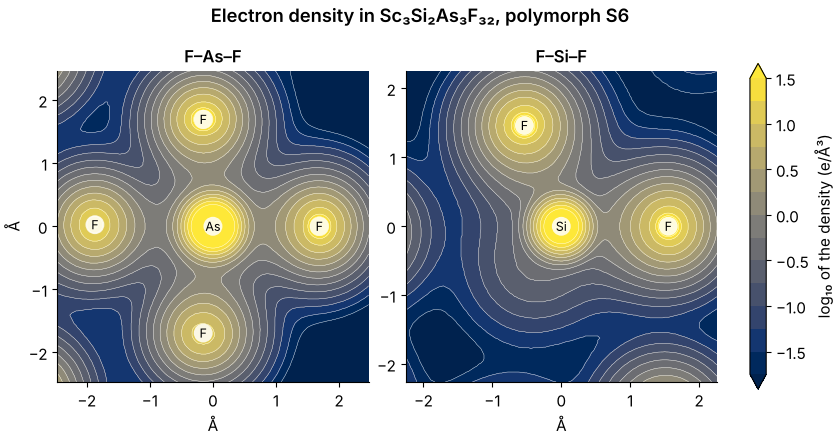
The density of all electrons in planes through F–As–F and F–Si–F, with contours a quarter of a decade apart. Atoms within 0.35 Å of a plane are labelled.

The electron localisation function, ELF, is near 1 where electrons pair, 0.5 in a uniform gas, and near 0 between closed shells. It was found from the smooth valence orbitals on a grid of 48×48×70 points, so it is only qualitative near a nucleus, and means nothing inside the cores. These are its values along the same lines.

| Share | Si–F | As–F | Sc–F |
| --- | --- | --- | --- |
| 0.25 | 0.29 | 0.37 | 0.86 |
| 0.30 | 0.47 | 0.47 | 0.84 |
| 0.35 | 0.63 | 0.57 | 0.72 |
| 0.40 | 0.72 | 0.65 | 0.43 |
| 0.45 | 0.78 | 0.68 | 0.19 |
| 0.50 | 0.80 | 0.70 | 0.14 |
| 0.55 | 0.82 | 0.73 | 0.27 |
| 0.60 | 0.83 | 0.76 | 0.54 |
| 0.65 | 0.81 | 0.78 | 0.75 |
| 0.70 | 0.78 | 0.76 | 0.82 |
| 0.75 | 0.72 | 0.71 | 0.82 |

| Pair | Mean ELF where the density is least |
| --- | --- |
| Si–F | 0.75 |
| As–F | 0.63 |
| Sc–F | 0.10 |

Only the outer shell of Si counts in this ELF, which raises it beside that element even where a bond is ionic. A high value there doesn't show covalent bonding.

Its maxima above 0.6 that lie over 0.45 Å from every nucleus mark bonding pairs, lone pairs, or the closed outer shell of an anion or a cation. One this close to a heavy atom can lie inside its core. In a void with almost no density the function is unreliable. Those over 0.5 Å beyond the nearest atom's covalent radius aren't listed. This is the highest beside each site.

| Nearest site | ELF | Fractional position | Distance (Å) | Next nearest | Its distance (Å) |
| --- | --- | --- | --- | --- | --- |
| Sc2 | 0.89 | 0.417 0.854 0.514 | 0.56 | F4 | 1.74 |
| Sc1 | 0.89 | 0.083 0.208 0.500 | 0.52 | F12 | 1.75 |
| Sc3 | 0.88 | 0.875 0.750 0.514 | 0.54 | F8 | 1.61 |
| F9 | 0.87 | 0.375 0.188 0.714 | 0.55 | As1 | 1.93 |
| F27 | 0.87 | 0.417 0.604 0.943 | 0.55 | As3 | 1.95 |
| F24 | 0.87 | 0.500 0.875 0.786 | 0.56 | As3 | 1.91 |
| F19 | 0.87 | 0.729 0.208 0.629 | 0.55 | As1 | 1.95 |
| F31 | 0.87 | 0.938 0.396 0.100 | 0.55 | As2 | 1.93 |
| F11 | 0.87 | 0.604 0.188 0.386 | 0.54 | As1 | 1.96 |
| F26 | 0.87 | 0.812 0.625 0.900 | 0.56 | As3 | 1.98 |
| F1 | 0.87 | 0.271 0.479 0.157 | 0.56 | As2 | 1.90 |
| F32 | 0.86 | 0.750 0.500 0.243 | 0.54 | As2 | 1.98 |
| F25 | 0.86 | 0.604 0.396 0.757 | 0.56 | As3 | 1.90 |
| F12 | 0.86 | 0.250 0.375 0.514 | 0.55 | As1 | 1.98 |
| F29 | 0.86 | 0.000 0.812 0.086 | 0.55 | As2 | 1.92 |
| F30 | 0.86 | 0.104 0.292 0.271 | 0.56 | As2 | 2.02 |
| F3 | 0.86 | 0.542 0.500 0.471 | 0.54 | As1 | 1.91 |
| F4 | 0.86 | 0.542 0.979 0.614 | 0.57 | As1 | 1.92 |
| F5 | 0.86 | 0.083 0.708 0.286 | 0.53 | As2 | 2.06 |
| F23 | 0.86 | 0.396 0.625 0.714 | 0.54 | As3 | 2.08 |
| F20 | 0.86 | 0.438 0.667 0.314 | 0.52 | Si2 | 1.90 |
| F8 | 0.86 | 0.812 0.750 0.671 | 0.53 | As3 | 2.07 |
| F2 | 0.86 | 0.854 0.896 0.871 | 0.55 | Si1 | 1.88 |
| F15 | 0.86 | 0.938 0.188 0.000 | 0.55 | Si1 | 1.91 |
| F17 | 0.86 | 0.500 0.750 0.043 | 0.52 | Si2 | 1.91 |
| F28 | 0.86 | 0.646 0.979 0.186 | 0.54 | Si2 | 1.91 |
| F18 | 0.86 | 0.229 0.042 0.100 | 0.52 | Si2 | 1.92 |
| F16 | 0.86 | 0.208 0.896 0.929 | 0.52 | Si1 | 1.93 |
| F14 | 0.86 | 0.021 0.312 0.729 | 0.56 | Si1 | 2.00 |
| F10 | 0.85 | 0.333 0.062 0.357 | 0.55 | Sc2 | 2.31 |
| F13 | 0.85 | 0.146 0.979 0.657 | 0.55 | F14 | 2.26 |
| F7 | 0.85 | 0.208 0.604 0.514 | 0.55 | Sc2 | 2.13 |
| F6 | 0.85 | 0.646 0.750 0.400 | 0.55 | Sc3 | 2.20 |
| F22 | 0.85 | 0.875 0.042 0.414 | 0.55 | Sc1 | 2.12 |
| F21 | 0.85 | 0.896 0.417 0.557 | 0.54 | Sc1 | 2.16 |

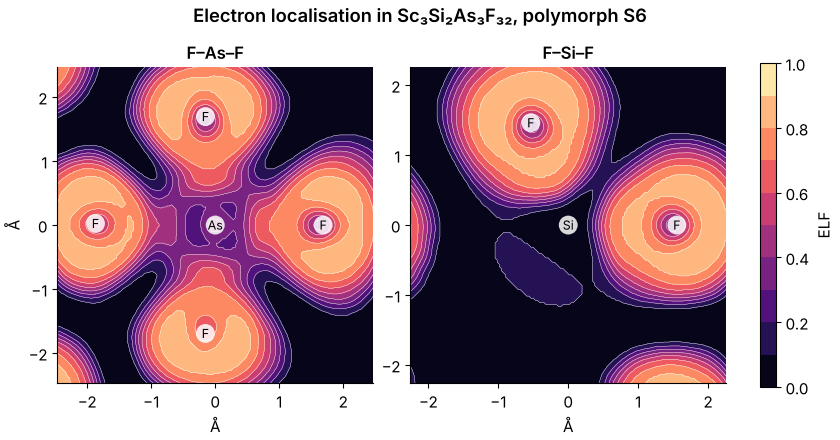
The electron localisation function of the valence electrons in planes through F–As–F and F–Si–F. Atoms within 0.35 Å of a plane are labelled, and values inside their cores mean nothing. Any specks or ragged edges where the density is low are numerical noise.

VASP averages an electron's electrostatic energy in the smooth density over a small sphere round each nucleus. Between atoms of one element, a lower energy tends to bind the core electrons more tightly. It isn't a core level, which also feels exchange and correlation, and the true shape of the atom's own shells inside its sphere. So calculated core levels can split by more or less. These are VASP's values in eV, with the atoms in order of atomic number.

```
 average (electrostatic) potential at core
       1-122.3278       2-122.2150       3-123.2854       4-123.3372       5-123.0633
       6-122.3362       7-122.4173       8-122.9421       9-122.6693      10-122.1136
      11-122.7118      12-123.3064      13-122.0548      14-122.5108      15-122.1432
      16-122.2068      17-122.4360      18-122.5359      19-123.2480      20-123.2477
      21-122.2575      22-122.2646      23-122.9433      24-122.1417      25-122.2828
      26-122.0755      27-122.0719      28-122.4958      29-122.3018      30-123.0215
      31-122.1764      32-122.4355      33 -92.2808      34 -92.7097      35-108.5015
      36-108.3889      37-108.1108      38 -44.6983      39 -44.1174      40 -43.9671
```

| Site | Energy at the core (eV) | Below the element's mean (eV) | Madelung potential of the Bader charges (V) | Of the nominal charges (V) |
| --- | --- | --- | --- | --- |
| Sc1 | -108.501 | +0.17 | -20.23 | -26.92 |
| Sc2 | -108.389 | +0.06 | -20.26 | -27.01 |
| Sc3 | -108.111 | -0.22 | -20.62 | -27.37 |
| Si1 | -92.281 | -0.21 | -34.15 | -42.17 |
| Si2 | -92.710 | +0.21 | -33.52 | -41.39 |
| As1 | -44.698 | +0.44 | -30.99 | -46.38 |
| As2 | -44.117 | -0.14 | -31.46 | -47.56 |
| As3 | -43.967 | -0.29 | -31.89 | -48.09 |
| F1 | -122.328 | -0.22 | +9.63 | +15.32 |
| F2 | -122.215 | -0.33 | +12.81 | +14.90 |
| F3 | -123.285 | +0.74 | +12.32 | +18.36 |
| F4 | -123.337 | +0.79 | +13.10 | +19.25 |
| F5 | -123.063 | +0.51 | +12.54 | +18.06 |
| F6 | -122.336 | -0.21 | +11.13 | +14.74 |
| F7 | -122.417 | -0.13 | +11.09 | +14.65 |
| F8 | -122.942 | +0.39 | +12.24 | +17.77 |
| F9 | -122.669 | +0.12 | +9.95 | +16.05 |
| F10 | -122.114 | -0.44 | +11.18 | +14.63 |
| F11 | -122.712 | +0.16 | +10.31 | +16.41 |
| F12 | -123.306 | +0.76 | +12.59 | +18.50 |
| F13 | -122.055 | -0.49 | +11.03 | +14.44 |
| F14 | -122.511 | -0.04 | +13.67 | +16.04 |
| F15 | -122.143 | -0.41 | +12.14 | +14.02 |
| F16 | -122.207 | -0.34 | +12.77 | +14.83 |
| F17 | -122.436 | -0.11 | +12.82 | +15.01 |
| F18 | -122.536 | -0.01 | +13.15 | +15.33 |
| F19 | -123.248 | +0.70 | +12.15 | +17.96 |
| F20 | -123.248 | +0.70 | +14.59 | +17.19 |
| F21 | -122.257 | -0.29 | +11.10 | +14.86 |
| F22 | -122.265 | -0.28 | +11.12 | +14.48 |
| F23 | -122.943 | +0.39 | +12.06 | +17.61 |
| F24 | -122.142 | -0.41 | +8.84 | +14.67 |
| F25 | -122.283 | -0.27 | +10.31 | +16.28 |
| F26 | -122.076 | -0.47 | +8.93 | +14.52 |
| F27 | -122.072 | -0.48 | +8.90 | +14.44 |
| F28 | -122.496 | -0.05 | +13.05 | +15.18 |
| F29 | -122.302 | -0.25 | +10.36 | +16.03 |
| F30 | -123.022 | +0.47 | +12.14 | +17.67 |
| F31 | -122.176 | -0.37 | +8.83 | +14.30 |
| F32 | -122.436 | -0.11 | +10.56 | +16.43 |

The Madelung potentials are Ewald sums over point charges at the other nuclei. A higher one binds electrons more tightly, but it leaves out the atom's own charge and the shapes of its neighbours, so it need not follow small shifts. Their energy, E = ½ Σ qV, is -11.73 eV per atom with the Bader charges and -22.48 with the nominal ones.

## Inelastic neutron scattering of polymorph S6

The phonons here are calculated in the learned interatomic potential that was used for the structure search.

A neutron that creates a phonon loses that phonon's energy, so the scattering at each momentum transfer Q maps the spectrum. For one mode of angular frequency ω and eigenvector e, the strength is |Σ b·exp(−Q·U·Q/2)·(Q·e)/√m|²·(n + 1)·ħ/(2ω). Σ runs over the primitive cell's N atoms, b is the natural element's coherent scattering length in pymatgen's table, U the atom's mean square displacement, m its mass and n the mode's occupation. The dynamical matrix is taken at Q with the atoms' positions in its phases, so e already holds the phase factor through which the atoms interfere. S(Q, E) is the sum of the strengths in an energy bin, averaged over the directions of Q, and divided by N and by the bin's width. Modes under 0.1 THz are left out.

### Polymorph S6

The phonons are the learned potential's, from a supercell of 2720 atoms. In each of 40 shells of Q, 0.25 1/Å thick, 100 vectors were drawn at random. The table gives S(Q, E) in thousandths of fm² per meV and atom, averaged over ranges of Q in 1/Å. Empty rows are skipped. Below the optical modes the scattering comes from few of the vectors, and is the least sure. Warming fills the low modes, but its thermal factor also weakens every one-phonon line, so the warm spectrum can lie under the cold one at high energies.

| Energy (meV) | 20 K, Q 0 to 2 | 20 K, Q 2 to 4 | 20 K, Q 4 to 6 | 20 K, Q 6 to 8 | 20 K, Q 8 to 10 | 300 K, Q 2 to 10 |
| --- | --- | --- | --- | --- | --- | --- |
| 0.0 to 2.6 | 10.9 | 134.7 | 286.8 | 387.8 | 523.4 | 770.1 |
| 2.6 to 5.2 | 16.0 | 140.5 | 354.8 | 482.6 | 676.1 | 516.3 |
| 5.2 to 7.9 | 11.0 | 91.0 | 224.0 | 313.8 | 443.5 | 241.6 |
| 7.9 to 10.5 | 6.7 | 64.2 | 149.0 | 225.6 | 320.0 | 148.8 |
| 10.5 to 13.1 | 3.3 | 36.9 | 85.8 | 133.7 | 183.5 | 79.4 |
| 13.1 to 15.7 | 2.3 | 29.2 | 66.6 | 108.5 | 148.4 | 55.8 |
| 15.7 to 18.3 | 2.2 | 25.7 | 59.6 | 108.2 | 150.5 | 66.7 |
| 18.3 to 20.9 | 1.6 | 12.7 | 29.3 | 53.8 | 78.5 | 32.0 |
| 20.9 to 23.6 | 1.4 | 14.7 | 35.6 | 64.9 | 88.1 | 31.9 |
| 23.6 to 26.2 | 1.0 | 12.5 | 27.2 | 53.1 | 75.3 | 26.6 |
| 26.2 to 28.8 | 0.8 | 9.0 | 22.2 | 40.3 | 54.7 | 18.4 |
| 28.8 to 31.4 | 1.6 | 16.0 | 38.9 | 66.3 | 91.6 | 23.5 |
| 31.4 to 34.0 | 2.2 | 18.3 | 45.2 | 75.5 | 98.6 | 23.0 |
| 34.0 to 36.6 | 2.1 | 14.5 | 35.8 | 60.8 | 79.9 | 18.0 |
| 36.6 to 39.3 | 0.7 | 6.4 | 14.8 | 26.4 | 36.4 | 10.5 |
| 39.3 to 41.9 | 0.5 | 2.8 | 7.9 | 14.0 | 19.9 | 5.8 |
| 41.9 to 44.5 | 1.9 | 10.5 | 26.5 | 44.7 | 62.9 | 14.0 |
| 44.5 to 47.1 | 2.9 | 15.3 | 41.8 | 70.5 | 96.1 | 17.3 |
| 47.1 to 49.7 | 3.4 | 14.3 | 41.1 | 67.8 | 90.9 | 16.0 |
| 49.7 to 52.3 | 1.3 | 6.8 | 19.3 | 32.7 | 46.2 | 10.2 |
| 52.3 to 55.0 | 0.7 | 3.5 | 10.6 | 17.8 | 26.0 | 7.1 |
| 55.0 to 57.6 | 0.2 | 1.1 | 3.2 | 4.9 | 9.0 | 2.3 |
| 57.6 to 60.2 | 0.8 | 4.3 | 12.7 | 20.0 | 30.8 | 8.2 |
| 60.2 to 62.8 | 0.6 | 3.1 | 9.6 | 15.7 | 23.1 | 5.3 |
| 62.8 to 65.4 | 0.9 | 3.7 | 12.1 | 17.7 | 29.0 | 6.8 |
| 65.4 to 68.0 | 0.3 | 1.7 | 4.8 | 8.2 | 12.6 | 2.7 |
| 68.0 to 70.7 | 0.4 | 1.8 | 5.0 | 7.5 | 13.4 | 2.7 |
| 70.7 to 73.3 | 0.1 | 0.6 | 1.5 | 2.9 | 4.6 | 1.0 |
| 73.3 to 75.9 | 0.2 | 1.1 | 2.8 | 4.1 | 6.3 | 1.6 |
| 75.9 to 78.5 | 0.5 | 2.1 | 5.5 | 8.8 | 14.1 | 3.4 |
| 78.5 to 81.1 | 0.1 | 0.7 | 1.5 | 2.4 | 4.0 | 1.0 |
| 81.1 to 83.7 | 0.1 | 0.8 | 1.7 | 2.9 | 4.5 | 1.1 |
| 83.7 to 86.4 | 0.1 | 0.5 | 1.1 | 1.9 | 3.2 | 0.7 |
| 86.4 to 89.0 | 0.7 | 2.6 | 6.9 | 12.4 | 16.5 | 2.8 |
| 89.0 to 91.6 | 0.4 | 0.9 | 2.9 | 5.6 | 7.1 | 1.3 |
| 94.2 to 96.8 | 0.5 | 2.2 | 4.8 | 9.2 | 12.4 | 1.6 |
| 96.8 to 99.5 | 0.7 | 3.1 | 6.9 | 13.4 | 16.3 | 2.0 |
| 99.5 to 102.1 | 0.5 | 2.0 | 4.3 | 8.1 | 10.2 | 1.2 |
| 102.1 to 104.7 | 0.1 | 0.9 | 1.7 | 3.6 | 4.5 | 0.7 |
| 117.8 to 120.4 | 0.0 | 0.4 | 0.6 | 1.4 | 1.5 | 0.2 |
| 120.4 to 123.0 | 0.0 | 0.4 | 0.5 | 1.1 | 1.1 | 0.2 |
| 123.0 to 125.6 | 0.1 | 0.8 | 0.9 | 2.3 | 2.1 | 0.3 |
| 128.2 to 130.9 | 0.2 | 1.8 | 2.1 | 5.3 | 4.2 | 0.5 |
| 130.9 to 133.5 | 0.1 | 1.1 | 1.3 | 3.6 | 3.0 | 0.3 |

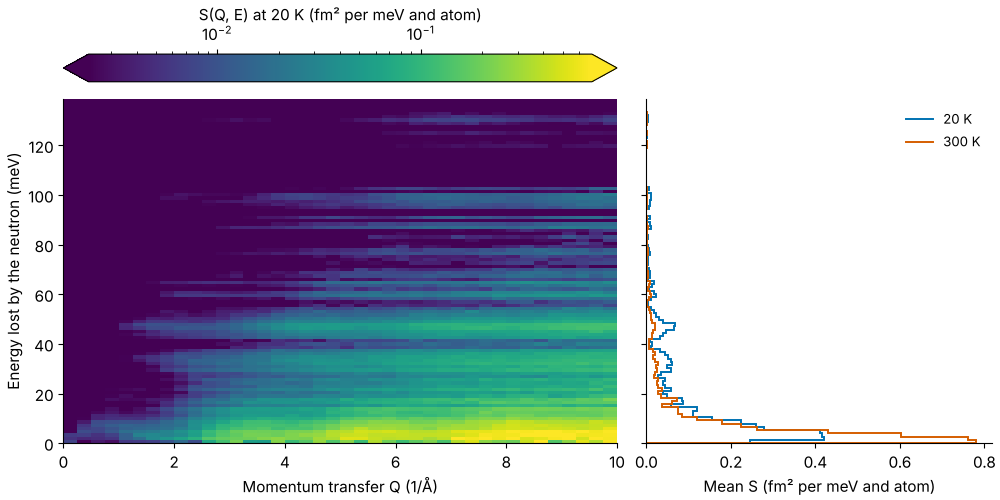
The coherent one-phonon scattering by a powder of S6 at 20 K (left, on a logarithmic scale), and its mean over Q from 2 to 10 1/Å at two temperatures (right). The speckle comes from sampling 100 vectors in each shell of Q.

These are the peaks of the mean spectrum at 20 K. A peak is a bin, 1.31 meV wide, that stands over three combined standard errors above the dip between it and any higher one. The search starts after the first bin that lies wholly above 0.1 THz, and at most the ten highest are listed. The spectrum is highest at 2.0 meV, with S = 0.4209 ±0.0064, but that bin doesn't pass this test, so the table omits it.

| Energy (meV) | THz | S (fm² per meV and atom) | Standard error of S over ten batches of directions |
| --- | --- | --- | --- |
| 13.7 | 3.32 | 0.1188 | ±0.0008 |
| 16.4 | 3.96 | 0.0868 | ±0.0006 |
| 21.6 | 5.22 | 0.0585 | ±0.0007 |
| 25.5 | 6.17 | 0.0448 | ±0.0010 |
| 29.4 | 7.12 | 0.0575 | ±0.0004 |
| 32.1 | 7.75 | 0.0615 | ±0.0007 |
| 39.9 | 9.65 | 0.0126 | ±0.0003 |
| 47.8 | 11.55 | 0.0668 | ±0.0007 |
| 59.5 | 14.40 | 0.0234 | ±0.0004 |
| 64.8 | 15.66 | 0.0191 | ±0.0002 |

### Limits

As a test, six supercells were drawn from the harmonic phonons' own distribution of displacements, with zero-point motion. This is the rms force that the harmonic constants miss in them, as a share of the whole, at the first of 100, 300 and 600 K where it passes 40%. The test's supercell is smaller than the phonons', and has harmonic constants of its own. A large share need not shift an element's mean frequency much.

| T (K) | All atoms of S6 | F | Si | Sc | As |
| --- | --- | --- | --- | --- | --- |
| 100 | 43% | 50% | 40% | 22% | 20% |

The bars cover the sampling alone. Incoherent scattering, absorption, scattering by several phonons and the modes' widths are left out, as is which Q and E an instrument can reach. With the force constants interpolated between the supercell's own wave vectors, S6 has imaginary modes down to 0.41i THz, which are left out of any sum that meets them. At q = (−1/6, −1/12, −1/12) in the conventional cell's reciprocal axes, interpolation gives 0.41i THz, and a supercell that holds that wave vector gives 0.30 THz. So that mode is an artefact of the interpolation. False softness tends to overstate the atoms' thermal motion, and makes other values that hang on the lowest modes less sure. In S6 43% of the rms force at 100 K isn't harmonic, so its values at that temperature and above are rough. No separate long-range electric term is added to the phonons, so the splitting of longitudinal from transverse optical modes is missing at Γ and rough near it.

## Local structure and the atoms' vibrations of polymorph S6

The phonons here are calculated in the learned interatomic potential that was used for the structure search.

Total scattering and X-ray absorption fine structure see distances between atoms, blurred by vibration. Neighbours tend to move together, so the blur is less than their separate motions would give. For two atoms joined by the unit vector d, the mean square relative displacement is σ² = d·U₁·d + d·U₂·d − 2⟨(d·u₁)(d·u₂)⟩, where U is an atom's own mean square displacement and the last term is summed over all the phonons with their phases.

### Polymorph S6

The phonons are the learned potential's, from a supercell of 2720 atoms and a mesh of 8×8×6 wave vectors. Distances are those of its static structure, with no thermal expansion.

#### Near contacts

Each row is a set of contacts that symmetry makes equal, in the first shell of its two elements. Two elements are listed if their shortest distance is within 1.25 times the larger of their nearest-neighbour distances. A shell ends at the widest gap in their distances that begins within 1.35 times the shortest. σ² is in Å². The last column is the share of the two atoms' separate motion at 300 K that their moving together removes.

| Pair | Length (Å) | In the primitive cell | σ² at 20 K | σ² at 100 K | σ² at 200 K | σ² at 300 K | σ² at 450 K | σ² at 600 K | Correlation |
| --- | --- | --- | --- | --- | --- | --- | --- | --- | --- |
| Si–F | 1.543 | 1 | 0.0015 | 0.0015 | 0.0015 | 0.0015 | 0.0016 | 0.0018 | 99% |
| Si–F | 1.547 | 1 | 0.0015 | 0.0015 | 0.0015 | 0.0015 | 0.0016 | 0.0018 | 98% |
| Si–F | 1.549 | 1 | 0.0015 | 0.0015 | 0.0015 | 0.0015 | 0.0016 | 0.0018 | 98% |
| Si–F | 1.549 | 1 | 0.0015 | 0.0015 | 0.0015 | 0.0015 | 0.0016 | 0.0018 | 99% |
| Si–F | 1.550 | 1 | 0.0015 | 0.0015 | 0.0015 | 0.0015 | 0.0016 | 0.0018 | 98% |
| Si–F | 1.551 | 1 | 0.0015 | 0.0015 | 0.0015 | 0.0015 | 0.0016 | 0.0018 | 98% |
| Si–F | 1.564 | 1 | 0.0016 | 0.0016 | 0.0016 | 0.0016 | 0.0018 | 0.0020 | 98% |
| Si–F | 1.580 | 1 | 0.0017 | 0.0017 | 0.0017 | 0.0018 | 0.0020 | 0.0023 | 98% |
| Sc–F | 1.985 | 1 | 0.0028 | 0.0029 | 0.0032 | 0.0038 | 0.0050 | 0.0063 | 92% |
| Sc–F | 1.988 | 1 | 0.0026 | 0.0027 | 0.0029 | 0.0034 | 0.0044 | 0.0055 | 86% |
| Sc–F | 1.988 | 1 | 0.0026 | 0.0026 | 0.0029 | 0.0034 | 0.0043 | 0.0054 | 84% |
| Sc–F | 1.992 | 1 | 0.0028 | 0.0028 | 0.0032 | 0.0038 | 0.0049 | 0.0062 | 92% |
| Sc–F | 1.993 | 1 | 0.0027 | 0.0027 | 0.0030 | 0.0035 | 0.0046 | 0.0057 | 84% |
| Sc–F | 2.007 | 1 | 0.0027 | 0.0027 | 0.0030 | 0.0036 | 0.0046 | 0.0058 | 85% |
| Sc–F | 2.017 | 1 | 0.0028 | 0.0029 | 0.0032 | 0.0038 | 0.0050 | 0.0063 | 88% |
| Sc–F | 2.019 | 1 | 0.0029 | 0.0029 | 0.0033 | 0.0040 | 0.0052 | 0.0066 | 83% |
| Sc–F | 2.025 | 1 | 0.0028 | 0.0029 | 0.0033 | 0.0040 | 0.0052 | 0.0065 | 82% |
| Sc–F | 2.025 | 1 | 0.0029 | 0.0030 | 0.0035 | 0.0042 | 0.0055 | 0.0070 | 83% |
| Sc–F | 2.049 | 1 | 0.0030 | 0.0031 | 0.0037 | 0.0046 | 0.0061 | 0.0078 | 91% |
| Sc–F | 2.053 | 1 | 0.0030 | 0.0032 | 0.0038 | 0.0047 | 0.0063 | 0.0080 | 93% |
| Sc–F | 2.058 | 1 | 0.0030 | 0.0032 | 0.0038 | 0.0047 | 0.0063 | 0.0080 | 90% |
| Sc–F | 2.065 | 1 | 0.0033 | 0.0034 | 0.0040 | 0.0050 | 0.0068 | 0.0087 | 85% |
| Sc–F | 2.085 | 1 | 0.0032 | 0.0034 | 0.0043 | 0.0055 | 0.0074 | 0.0096 | 91% |
| Sc–F | 2.110 | 1 | 0.0038 | 0.0041 | 0.0052 | 0.0067 | 0.0093 | 0.0121 | 83% |
| Sc–F | 2.231 | 1 | 0.0040 | 0.0049 | 0.0071 | 0.0096 | 0.0137 | 0.0179 | 63% |
| Sc–F | 2.259 | 1 | 0.0044 | 0.0056 | 0.0083 | 0.0114 | 0.0163 | 0.0214 | 56% |
| Sc–F | 2.317 | 1 | 0.0053 | 0.0078 | 0.0125 | 0.0176 | 0.0257 | 0.0339 | 53% |
| Sc–F | 2.374 | 1 | 0.0050 | 0.0079 | 0.0131 | 0.0186 | 0.0272 | 0.0358 | 33% |
| Sc–F | 2.600 | 1 | 0.0096 | 0.0213 | 0.0393 | 0.0578 | 0.0860 | 0.1143 | 22% |
| As–F | 1.670 | 1 | 0.0014 | 0.0014 | 0.0014 | 0.0015 | 0.0017 | 0.0020 | 97% |
| As–F | 1.673 | 1 | 0.0014 | 0.0014 | 0.0015 | 0.0015 | 0.0017 | 0.0020 | 98% |
| As–F | 1.673 | 1 | 0.0014 | 0.0014 | 0.0015 | 0.0015 | 0.0017 | 0.0020 | 97% |
| As–F | 1.673 | 1 | 0.0014 | 0.0014 | 0.0015 | 0.0015 | 0.0017 | 0.0020 | 97% |
| As–F | 1.676 | 1 | 0.0014 | 0.0015 | 0.0015 | 0.0015 | 0.0018 | 0.0020 | 97% |
| As–F | 1.683 | 1 | 0.0015 | 0.0015 | 0.0015 | 0.0016 | 0.0018 | 0.0021 | 98% |
| As–F | 1.683 | 1 | 0.0015 | 0.0015 | 0.0015 | 0.0016 | 0.0018 | 0.0021 | 97% |
| As–F | 1.685 | 1 | 0.0015 | 0.0015 | 0.0015 | 0.0016 | 0.0018 | 0.0021 | 98% |
| As–F | 1.691 | 1 | 0.0015 | 0.0015 | 0.0015 | 0.0016 | 0.0019 | 0.0022 | 97% |
| As–F | 1.696 | 1 | 0.0015 | 0.0015 | 0.0016 | 0.0017 | 0.0019 | 0.0023 | 98% |
| As–F | 1.730 | 1 | 0.0017 | 0.0018 | 0.0019 | 0.0021 | 0.0025 | 0.0030 | 91% |
| As–F | 1.744 | 1 | 0.0018 | 0.0018 | 0.0019 | 0.0021 | 0.0025 | 0.0030 | 91% |
| As–F | 1.752 | 1 | 0.0019 | 0.0019 | 0.0021 | 0.0023 | 0.0028 | 0.0035 | 92% |
| As–F | 1.759 | 1 | 0.0019 | 0.0019 | 0.0020 | 0.0023 | 0.0028 | 0.0034 | 92% |
| As–F | 1.823 | 1 | 0.0022 | 0.0023 | 0.0025 | 0.0029 | 0.0037 | 0.0046 | 95% |
| As–F | 1.849 | 1 | 0.0024 | 0.0025 | 0.0028 | 0.0033 | 0.0043 | 0.0054 | 94% |
| As–F | 1.851 | 1 | 0.0024 | 0.0025 | 0.0028 | 0.0033 | 0.0043 | 0.0055 | 94% |
| As–F | 1.867 | 1 | 0.0025 | 0.0026 | 0.0030 | 0.0036 | 0.0047 | 0.0060 | 93% |

Where a shell is narrow, a measurement sees its thermal σ² and the static variance of its lengths added together. By kind, and split at any gap of over 0.2 Å, these are:

| Pair | Contacts in the primitive cell | Mean length (Å) | Static variance (Å²) | Thermal σ² at 20 K (Å²) | At 300 K | Range of lengths (Å) | Range of σ² at 300 K |
| --- | --- | --- | --- | --- | --- | --- | --- |
| Si–F | 8 | 1.554 | 0.0001 | 0.0015 | 0.0016 | 1.543 to 1.580 | 0.0015 to 0.0018 |
| Sc–F from 1.99 Å | 20 | 2.082 | 0.0131 | 0.0033 | 0.0063 | 1.985 to 2.374 | 0.0034 to 0.0186 |
| Sc–F from 2.60 Å | 1 | 2.600 | 0.0000 | 0.0096 | 0.0578 | 2.600 to 2.600 | 0.0578 to 0.0578 |
| As–F | 18 | 1.732 | 0.0046 | 0.0018 | 0.0021 | 1.670 to 1.867 | 0.0015 to 0.0036 |

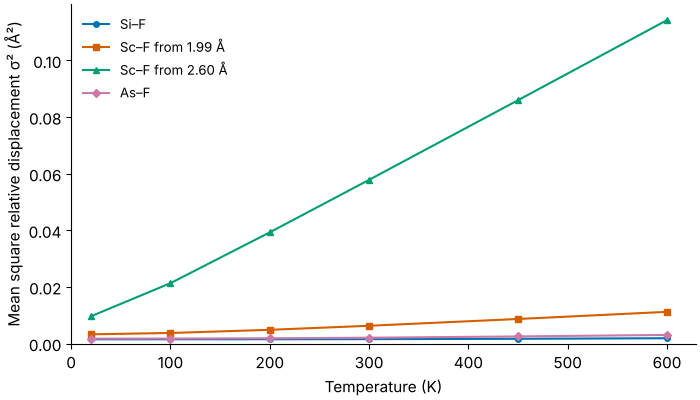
The mean σ² of each kind of near contact in S6. A stiff bond has a small value that rises slowly.

#### Pair distribution

Every pair within 13.5 Å adds a Gaussian of variance σ² at its distance. With ρᵢⱼ(r) the pairs of two elements per Å and per atom, each counted from both of its atoms, ρ the atoms per Å³ and w an element's weight, G(r) = Σ wᵢ·wⱼ·ρᵢⱼ(r)/(⟨w⟩²·r) − 4πr·ρ. Here ρ = 1/14.793. For X-rays w is taken as the atomic number, and for neutrons it is the natural element's scattering length in pymatgen's table. At 300 K, in 1/Å²:

| r (Å) | X-rays | neutrons |
| --- | --- | --- |
| 1.20 | −1.02 | −1.02 |
| 1.30 | −1.10 | −1.10 |
| 1.40 | −1.19 | −1.19 |
| 1.50 | −0.30 | −0.59 |
| 1.60 | 0.65 | −0.15 |
| 1.70 | 5.26 | 1.74 |
| 1.80 | 0.73 | −0.44 |
| 1.90 | 0.03 | −0.24 |
| 2.00 | 1.19 | 2.27 |
| 2.10 | −0.10 | 0.56 |
| 2.20 | −1.24 | −0.98 |
| 2.30 | −0.91 | −0.44 |
| 2.40 | 0.51 | 1.73 |
| 2.50 | 0.97 | 2.47 |
| 2.60 | −0.12 | 0.89 |
| 2.70 | −0.81 | −0.11 |
| 2.80 | −0.93 | −0.27 |
| 2.90 | −1.03 | −0.42 |
| 3.00 | −1.23 | −0.71 |
| 3.10 | −1.47 | −1.06 |
| 3.20 | −1.48 | −1.14 |
| 3.30 | −1.17 | −0.86 |
| 3.40 | −0.93 | −0.77 |
| 3.50 | −0.36 | −0.27 |
| 3.60 | −0.08 | −0.20 |
| 3.70 | 0.80 | 0.20 |
| 3.80 | 1.95 | 1.02 |
| 3.90 | 1.17 | 0.65 |
| 4.00 | 0.22 | 0.00 |
| 4.10 | 0.05 | −0.09 |
| 4.20 | 0.20 | 0.15 |
| 4.30 | 0.33 | 0.37 |
| 4.40 | 0.36 | 0.46 |
| 4.50 | 0.37 | 0.46 |
| 4.60 | 0.38 | 0.45 |
| 4.70 | 0.50 | 0.55 |
| 4.80 | 0.70 | 0.66 |
| 4.90 | 0.59 | 0.54 |
| 5.00 | 0.09 | 0.22 |
| 5.10 | −0.38 | −0.05 |
| 5.20 | −0.59 | −0.21 |
| 5.30 | −0.50 | −0.17 |
| 5.40 | −0.16 | 0.02 |
| 5.50 | 0.25 | 0.11 |
| 5.60 | 0.50 | 0.01 |
| 5.70 | 0.58 | −0.11 |
| 5.80 | 0.36 | −0.30 |
| 5.90 | −0.03 | −0.48 |
| 6.00 | −0.28 | −0.52 |
| 6.10 | −0.35 | −0.50 |
| 6.20 | −0.34 | −0.47 |
| 6.30 | −0.27 | −0.34 |
| 6.40 | −0.21 | −0.19 |
| 6.50 | −0.20 | −0.10 |
| 6.60 | −0.26 | −0.09 |
| 6.70 | −0.32 | −0.08 |
| 6.80 | −0.26 | 0.05 |
| 6.90 | −0.20 | 0.17 |
| 7.00 | −0.32 | 0.12 |
| 7.10 | −0.39 | 0.05 |
| 7.20 | −0.28 | 0.05 |
| 7.30 | 0.01 | 0.20 |
| 7.40 | 0.33 | 0.40 |
| 7.50 | 0.37 | 0.39 |
| 7.60 | 0.06 | 0.08 |
| 7.70 | −0.24 | −0.23 |
| 7.80 | −0.20 | −0.26 |
| 7.90 | 0.03 | −0.12 |
| 8.00 | 0.25 | 0.01 |

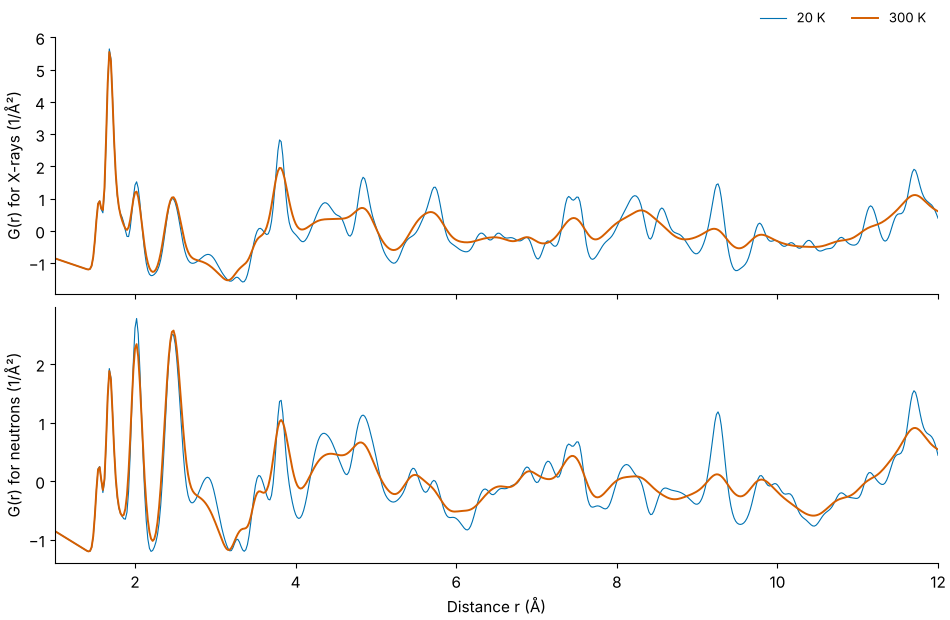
The reduced pair distribution function of S6 at 20 and 300 K, weighted for X-rays and for neutrons. The peaks' widths come from harmonic vibration alone, with no instrument's blur.

#### Kinetic energies and isotopes

An atom's kinetic energy K is half of its share of every mode's energy, and its mean force constant is its mass times its mean square angular frequency. K exceeds the classical 3kT/2 by an amount that, when hot, goes as the force constant over the mass, so among one element's sites the stiffest draws the heavy isotopes most. Modes too soft to count elsewhere are given their classical energy here. For a nominal isotope one unit heavier than the element's mean mass m, whether or not it has one, ln β = (K/kT − 3/2)/(m + 1), to first order in the mass. For the first site below at 300 K that is (52.097/25.852 − 1.5)/(19.00 + 1) = 25.76×10⁻³. Between two phases at equilibrium the difference of their 1000 ln β is the vibrational part of the fractionation, per thousand. In the heaviest elements the nucleus's size matters more.

| Element | Atoms | Nearest neighbour (Å) | K at 20 K (meV) | K at 300 K | K at 600 K | Force constant (N/m) | 1000 ln β at 300 K | At 600 K |
| --- | --- | --- | --- | --- | --- | --- | --- | --- |
| F | 1 | 1.683 | 34.755 | 52.097 | 84.954 | 232 | 25.76 | 7.16 |
| F | 1 | 1.551 | 31.657 | 52.483 | 85.588 | 260 | 26.51 | 7.77 |
| F | 1 | 1.730 | 33.931 | 50.621 | 83.991 | 200 | 22.91 | 6.22 |
| F | 1 | 1.744 | 35.476 | 51.177 | 84.272 | 209 | 23.98 | 6.50 |
| F | 1 | 1.851 | 31.628 | 48.630 | 82.782 | 161 | 19.06 | 5.05 |
| F | 1 | 1.988 | 29.365 | 47.229 | 82.027 | 138 | 16.35 | 4.32 |
| F | 1 | 1.988 | 28.669 | 47.176 | 82.013 | 137 | 16.24 | 4.31 |
| F | 1 | 1.867 | 30.482 | 48.028 | 82.455 | 151 | 17.89 | 4.74 |
| F | 1 | 1.673 | 35.837 | 52.653 | 85.296 | 244 | 26.84 | 7.49 |
| F | 1 | 1.992 | 30.806 | 47.780 | 82.297 | 146 | 17.41 | 4.59 |
| F | 1 | 1.685 | 35.249 | 52.237 | 85.023 | 234 | 26.03 | 7.22 |
| F | 1 | 1.759 | 33.874 | 50.158 | 83.676 | 189 | 22.01 | 5.92 |
| F | 1 | 1.985 | 29.555 | 47.111 | 81.935 | 134 | 16.12 | 4.23 |
| F | 1 | 1.564 | 32.503 | 52.182 | 85.302 | 249 | 25.93 | 7.49 |
| F | 1 | 1.547 | 31.795 | 52.557 | 85.652 | 262 | 26.65 | 7.83 |
| F | 1 | 1.550 | 31.838 | 52.505 | 85.604 | 260 | 26.55 | 7.78 |
| F | 1 | 1.543 | 32.383 | 52.798 | 85.817 | 268 | 27.12 | 7.99 |
| F | 1 | 1.549 | 31.636 | 52.426 | 85.563 | 259 | 26.40 | 7.74 |
| F | 1 | 1.752 | 33.873 | 50.123 | 83.652 | 189 | 21.94 | 5.90 |
| F | 1 | 1.580 | 33.228 | 51.759 | 84.944 | 235 | 25.11 | 7.14 |
| F | 1 | 1.993 | 28.751 | 47.031 | 81.928 | 135 | 15.96 | 4.23 |
| F | 1 | 2.019 | 27.974 | 46.507 | 81.623 | 125 | 14.95 | 3.93 |
| F | 1 | 1.849 | 31.800 | 48.625 | 82.779 | 161 | 19.05 | 5.05 |
| F | 1 | 1.676 | 36.049 | 52.596 | 85.245 | 242 | 26.73 | 7.44 |
| F | 1 | 1.691 | 35.211 | 52.077 | 84.908 | 230 | 25.72 | 7.11 |
| F | 1 | 1.673 | 34.599 | 52.152 | 85.028 | 235 | 25.87 | 7.23 |
| F | 1 | 1.673 | 34.344 | 52.089 | 84.997 | 234 | 25.75 | 7.20 |
| F | 1 | 1.549 | 31.844 | 52.493 | 85.607 | 261 | 26.53 | 7.79 |
| F | 1 | 1.683 | 34.110 | 51.816 | 84.806 | 228 | 25.22 | 7.01 |
| F | 1 | 1.823 | 31.467 | 48.819 | 82.906 | 165 | 19.42 | 5.17 |
| F | 1 | 1.670 | 34.308 | 52.215 | 85.081 | 237 | 25.99 | 7.28 |
| F | 1 | 1.696 | 34.708 | 51.861 | 84.777 | 226 | 25.31 | 6.98 |
| Si | 1 | 1.547 | 57.839 | 70.741 | 97.027 | 948 | 42.51 | 12.95 |
| Si | 1 | 1.543 | 57.493 | 70.435 | 96.817 | 937 | 42.10 | 12.81 |
| Sc | 1 | 1.985 | 26.908 | 46.264 | 81.500 | 287 | 6.30 | 1.66 |
| Sc | 1 | 1.988 | 27.104 | 46.409 | 81.582 | 293 | 6.42 | 1.69 |
| Sc | 1 | 1.988 | 29.388 | 47.282 | 82.039 | 326 | 7.16 | 1.89 |
| As | 1 | 1.673 | 34.201 | 51.979 | 84.881 | 907 | 6.73 | 1.87 |
| As | 1 | 1.670 | 33.158 | 51.911 | 84.899 | 912 | 6.69 | 1.87 |
| As | 1 | 1.673 | 32.907 | 51.802 | 84.856 | 908 | 6.64 | 1.86 |

### Limits

As a test, six supercells were drawn from the harmonic phonons' own distribution of displacements, with zero-point motion. This is the rms force that the harmonic constants miss in them, as a share of the whole, at the first of 100, 300 and 600 K where it passes 40%. The test's supercell is smaller than the phonons', and has harmonic constants of its own. A large share need not shift an element's mean frequency much.

| T (K) | All atoms of S6 | F | Si | Sc | As |
| --- | --- | --- | --- | --- | --- |
| 100 | 43% | 50% | 40% | 22% | 20% |

The motion is harmonic, so the peaks are symmetric. These values have no error bar of their own. With the force constants interpolated between the supercell's own wave vectors, S6 has imaginary modes down to 0.41i THz, which are left out of any sum that meets them. At q = (−1/6, −1/12, −1/12) in the conventional cell's reciprocal axes, interpolation gives 0.41i THz, and a supercell that holds that wave vector gives 0.30 THz. So that mode is an artefact of the interpolation. False softness tends to overstate the atoms' thermal motion, and makes other values that hang on the lowest modes less sure. In S6 43% of the rms force at 100 K isn't harmonic, so its values at that temperature and above are rough. No separate long-range electric term is added to the phonons, so the splitting of longitudinal from transverse optical modes is missing at Γ and rough near it.

## Optical properties of Sc3Si2As3F32 in polymorph S6

It is one ordered structure, in space group P1.

#### Set-up

The cell has 40 atoms, and these vectors in Å, which fix the axes x, y and z and all fractional coordinates: a₁ = (7.3700, 0.0064, -0.0071); a₂ = (1.7231, 7.3108, 0.0070); a₃ = (2.2277, 2.6263, 10.7825). The ground state is that of r²SCAN+rVV10 in VASP, at 600 eV on a 3×3×2 mesh, with 310 valence electrons.

```
       N       E                     dE             d eps       ncg     rms          rms(c)
DAV:   1    -0.316009509047E+03   -0.31601E+03   -0.69422E+00  6320   0.198E+01    0.375E+00
DAV:   2    -0.315867186673E+03    0.14232E+00   -0.69925E-01  7000   0.667E+00    0.260E+00
DAV:   3    -0.315861733795E+03    0.54529E-02   -0.12513E-01  7064   0.245E+00    0.123E+00
DAV:   4    -0.315862021558E+03   -0.28776E-03   -0.20686E-02  6800   0.130E+00    0.301E-01
DAV:   5    -0.315861642033E+03    0.37952E-03   -0.52731E-03  7448   0.561E-01    0.954E-02
DAV:   6    -0.315861607008E+03    0.35026E-04   -0.91077E-04  7000   0.256E-01    0.441E-02
DAV:   7    -0.315861569834E+03    0.37174E-04   -0.61649E-05  4536   0.100E-01    0.220E-02
DAV:   8    -0.315861523151E+03    0.46683E-04   -0.21746E-05  3352   0.864E-02    0.788E-03
DAV:   9    -0.315861508448E+03    0.14703E-04   -0.12332E-04  4528   0.570E-02    0.745E-03
DAV:  10    -0.315861507200E+03    0.12483E-05   -0.25130E-05  3128   0.371E-02
   1 F= -.31586151E+03 E0= -.31586151E+03  d E =-.503392E-55
```

Its density was then held while many empty bands were found on other meshes. ε₂ is the sum of the squared dipoles of all the vertical transitions at each energy, integrated by tetrahedra, and ε₁ follows from it by the Kramers–Kronig relation. This treats electrons and holes as independent, so it has no excitons, no local fields and no transitions that need a phonon. These are the optical run's main settings.

```
ENCUT = 600
NBANDS = 326
ISMEAR = -5
SIGMA = 0.03
METAGGA = R2SCAN
LUSE_VDW = True
BPARAM = 11.95
CPARAM = 0.0093
ICHARG = 11
LOPTICS = True
OMEGAMAX = 120
NEDOS = 12001
CSHIFT = 1e-06
```

#### Convergence

On the 3×3×1 mesh VASP's real part begins with the static tensor:

```
  frequency dependent      REAL DIELECTRIC FUNCTION (independent particle, no local field effects) density-density
     E(ev)        X           Y           Z          XY          YZ          ZX
    0.000000    1.975953    1.979737    1.946594   -0.012803   -0.010438    0.003948
```

On the 4×4×2 mesh VASP's real part begins with the static tensor:

```
  frequency dependent      REAL DIELECTRIC FUNCTION (independent particle, no local field effects) density-density
     E(ev)        X           Y           Z          XY          YZ          ZX
    0.000000    1.943965    1.960748    1.919387   -0.013338   -0.010036   -0.001410
```

| Mesh | Distinct points | Bands | Complete to (eV) | Least direct gap (eV) | ε₁(0) along x | Along y | Along z | Mean |
| --- | --- | --- | --- | --- | --- | --- | --- | --- |
| 3×3×1 | 5 | 328 | 30.2 | 5.989 | 1.976 | 1.980 | 1.947 | 1.967 |
| 4×4×2 | 20 | 336 | 30.97 | 5.989 | 1.944 | 1.961 | 1.919 | 1.941 |

A run is complete up to its top band's lowest level, measured from the valence top. VASP rounds the number of bands up to suit its processors, so two meshes can have unlike numbers. The finer mesh is the one used from here on. As a check, the static limit was also summed directly from the dipoles at the mesh's points, as ε = 1 + (8π e²/V) Σ w r²/ΔE, where r² is the squared dipole as a mean over x, y and z, with e² = 14.400 eV Å, V = 580.79 Å³ and w each point's weight with its spins. That gives 1.940, against 1.941 from VASP. Up to 28 eV, where both runs are complete, this sum is 1.871 on the coarser mesh and 1.870 on the finer. The table shows how this sum and the oscillator strengths build up with the transitions' energy.

| Up to (eV) | ε₁(0) so far | Electrons' worth of strength |
| --- | --- | --- |
| 6 | 1.000 | 0.00 |
| 7 | 1.012 | 0.24 |
| 8 | 1.101 | 2.37 |
| 9 | 1.168 | 4.39 |
| 10 | 1.225 | 6.55 |
| 11 | 1.293 | 9.77 |
| 12 | 1.374 | 14.24 |
| 13 | 1.422 | 17.43 |
| 14 | 1.471 | 21.16 |
| 16 | 1.573 | 30.84 |
| 18 | 1.637 | 38.57 |
| 20 | 1.690 | 46.63 |
| 22 | 1.750 | 57.77 |
| 24 | 1.800 | 68.97 |
| 26 | 1.841 | 79.57 |
| 28 | 1.870 | 88.63 |
| 30 | 1.893 | 96.54 |
| all | 1.940 | 120.70 |

A complete set of bands would give about the cell's 310 electrons, so 189 are missing, all in transitions above 30.97 eV. One electron's strength at the energy ΔE adds (4π e² ħ²/mV)/ΔE² = 2.37 eV²/ΔE² to the static permittivity. So the permittivity here is too low, by at most 189 × 2.37/30.97² = 0.47, and by less as far as those transitions lie higher.

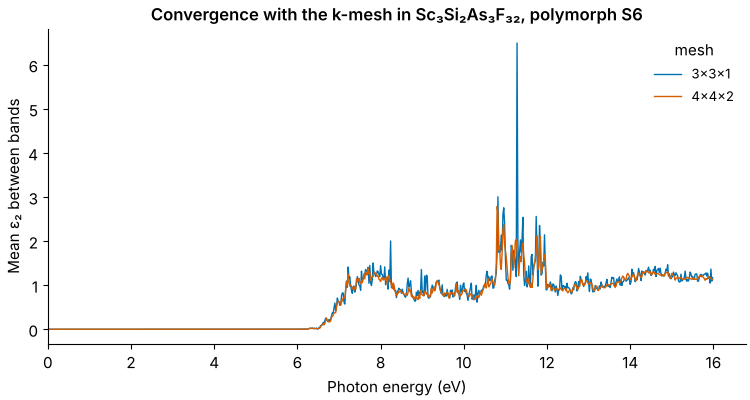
The mean ε₂ of transitions between bands on each k-mesh, as calculated, with no shift and no further smoothing.

#### The gap

The band edges were sought on the finer mesh and in a further run at the held density, at Γ and at the band edges' own points. These are VASP's levels in eV round the gap, where the edges and the least direct gap lie.

```
 k-point     2 :       0.0000    0.0000    0.5000
  band No.  band energies     occupation
    154      -3.3151      2.00000
    155      -3.1886      2.00000
    156       2.8312      0.00000
    157       3.1324      0.00000
 k-point     1 :       0.0000    0.0000    0.0000
  band No.  band energies     occupation
    154      -3.3133      2.00000
    155      -3.1899      2.00000
    156       2.7988      0.00000
    157       3.0545      0.00000
```

So r²SCAN+rVV10 has the valence top at (0, 0, 0.5) and the conduction bottom at Γ, and its gap is 2.7988 − (-3.1886) = 5.987 eV. The least direct gap is 5.989 eV, at Γ.

A semilocal functional tends to make gaps too narrow, so the levels were calculated again in the hybrid HSE06. A gap needs fewer k-points than a spectrum does. It was run at 500 eV on a 2×2×2 mesh, with the band edges' own points added at no weight where the mesh lacks them. r²SCAN was run first with the same settings and no rVV10, to give the starting orbitals and a gap to compare with.

```
 k-point     5 :       0.0000    0.0000    0.5000
  band No.  band energies     occupation
    154      -3.3158      2.00000
    155      -3.1909      2.00000
    156       2.8363      0.00000
    157       3.1342      0.00000
 k-point     1 :       0.0000    0.0000    0.0000
  band No.  band energies     occupation
    154      -3.3148      2.00000
    155      -3.1924      2.00000
    156       2.8071      0.00000
    157       3.0576      0.00000
```

Its gap is 2.8071 − (-3.1909) = 5.998 eV, and its least direct gap among these few points 6.000 eV. The hybrid then took these settings and cycles.

```
ENCUT = 500
NBANDS = 176
GGA = PE
LHFCALC = True
HFSCREEN = 0.20787
PRECFOCK = Fast
```

```
       N       E                     dE             d eps       ncg     rms          rms(c)
DAV:   1    -0.285662822403E+03   -0.28566E+03   -0.51972E+00  4620   0.170E+01    0.427E+00
DAV:   2    -0.285717449501E+03   -0.54627E-01   -0.51347E-01  5036   0.576E+00    0.331E+00
DAV:   3    -0.285708160330E+03    0.92892E-02   -0.43179E-02  5240   0.119E+00    0.248E+00
DAV:   4    -0.285702377453E+03    0.57829E-02   -0.31350E-03  2600   0.476E-01    0.185E+00
DAV:   5    -0.285699230118E+03    0.31473E-02   -0.31988E-03  2676   0.385E-01    0.137E+00
DAV:   6    -0.285697524656E+03    0.17055E-02   -0.98127E-04  1912   0.331E-01    0.101E+00
DAV:   7    -0.285696621361E+03    0.90330E-03   -0.11196E-03  1844   0.323E-01    0.745E-01
DAV:   8    -0.285696159147E+03    0.46221E-03   -0.87048E-04  1664   0.306E-01    0.547E-01
DAV:   9    -0.285695934990E+03    0.22416E-03   -0.81680E-04  1576   0.286E-01
   1 F= -.28569593E+03 E0= -.28569593E+03  d E =-.132785E-29
```

These are its levels at every point that was run.

```
 k-point     1 :       0.0000    0.0000    0.0000
  band No.  band energies     occupation
    154      -4.4918      2.00000
    155      -4.3724      2.00000
    156       3.3890      0.00000
    157       3.6888      0.00000
 k-point     2 :       0.5000    0.0000    0.0000
  band No.  band energies     occupation
    154      -4.4969      2.00000
    155      -4.4197      2.00000
    156       3.5176      0.00000
    157       3.8248      0.00000
 k-point     3 :       0.0000    0.5000    0.0000
  band No.  band energies     occupation
    154      -4.4978      2.00000
    155      -4.4077      2.00000
    156       3.5395      0.00000
    157       3.7093      0.00000
 k-point     4 :       0.5000    0.5000    0.0000
  band No.  band energies     occupation
    154      -4.4934      2.00000
    155      -4.3936      2.00000
    156       3.5230      0.00000
    157       3.8308      0.00000
 k-point     5 :       0.0000    0.0000    0.5000
  band No.  band energies     occupation
    154      -4.4933      2.00000
    155      -4.3708      2.00000
    156       3.4437      0.00000
    157       3.7964      0.00000
 k-point     6 :       0.5000    0.0000    0.5000
  band No.  band energies     occupation
    154      -4.4982      2.00000
    155      -4.4195      2.00000
    156       3.5190      0.00000
    157       3.8347      0.00000
 k-point     7 :       0.0000    0.5000    0.5000
  band No.  band energies     occupation
    154      -4.4921      2.00000
    155      -4.4069      2.00000
    156       3.5394      0.00000
    157       3.7776      0.00000
 k-point     8 :       0.5000    0.5000    0.5000
  band No.  band energies     occupation
    154      -4.4971      2.00000
    155      -4.3956      2.00000
    156       3.5198      0.00000
    157       3.8201      0.00000
```

The valence top lies at (0, 0, 0.5) and the conduction bottom at Γ, so the gap is 3.3890 − (-4.3708) = 7.760 eV. Among these points the least direct gap is 7.761 eV, at Γ. At the same settings the hybrid thus changes the gap by +1.762 eV. Those settings, with no rVV10, a lower cutoff and fewer points, take the gap from r²SCAN+rVV10's 5.987 to 5.998 eV, which no error bar here covers. Against the gap of the spectrum's own bands, HSE06's lies 7.7598 − 5.9874 = 1.7724 eV higher. Moving all their empty levels up by that puts their least direct gap at 5.989 + 1.772 = 7.76 eV.

For an error bar both were run again on a 2×2×1 mesh. First r²SCAN, then HSE06:

```
 k-point     5 :       0.0000    0.0000    0.5000
  band No.  band energies     occupation
    154      -3.3155      2.00000
    155      -3.1907      2.00000
    156       2.8364      0.00000
    157       3.1343      0.00000
 k-point     1 :       0.0000    0.0000    0.0000
  band No.  band energies     occupation
    154      -3.3145      2.00000
    155      -3.1921      2.00000
    156       2.8072      0.00000
    157       3.0577      0.00000
```

```
 k-point     5 :       0.0000    0.0000    0.5000
  band No.  band energies     occupation
    154      -4.4923      2.00000
    155      -4.3699      2.00000
    156       3.4439      0.00000
    157       3.7967      0.00000
 k-point     1 :       0.0000    0.0000    0.0000
  band No.  band energies     occupation
    154      -4.4917      2.00000
    155      -4.3723      2.00000
    156       3.3899      0.00000
    157       3.6898      0.00000
```

Here the gaps are 2.8072 − (-3.1907) = 5.998 eV and 3.3899 − (-4.3699) = 7.760 eV, so the hybrid's change is +1.762 eV. HSE06's gaps on the two meshes differ by |7.7598 − 7.7598| = 0.0000 eV.

Spin–orbit coupling was left out, since no p, d or f shell of arsenic or a heavier element makes up 5% of either band edge.

#### Which transitions are allowed

A transition's oscillator strength along an axis is f = ΔE |r|² / (ħ²/2m), with r the dipole between its two states, read from VASP's file WAVEDER. It is added up over degenerate levels, for one spin. ħ²/2m is 3.810 eV Å². Here and below, physical constants are CODATA's. V1 is the highest filled band and C1 the lowest empty one. Here a transition counts as allowed if f reaches 0.05 along some axis, as forbidden if it stays under 0.001, and as weak in between. These are the lowest at the points of the further run, among those from at most the 11 highest filled bands to at most the 7 lowest empty ones, with r²SCAN+rVV10's own energies.

At Γ:

| ΔE (eV) | From | To | r² along x, y, z (Å²) | f along x | f along y | f along z | Kind |
| --- | --- | --- | --- | --- | --- | --- | --- |
| 5.989 | V1 (F p 100%) | C1 (F p 36%, As s 29% and Sc d 24%) | 0.0001, 0.0000, 0.0000 | 0.0002 | 0.0000 | 0.0001 | forbidden |
| 6.112 | V2 (F p 100%) | C1 (F p 36%, As s 29% and Sc d 24%) | 0.0000, 0.0013, 0.0002 | 0.0000 | 0.0021 | 0.0004 | weak |
| 6.244 | V1 (F p 100%) | C2 (Sc d 41%, F p 29% and As s 21%) | 0.0001, 0.0003, 0.0006 | 0.0001 | 0.0004 | 0.0009 | forbidden |
| 6.244 | V3 (F p 100%) | C1 (F p 36%, As s 29% and Sc d 24%) | 0.0005, 0.0007, 0.0043 | 0.0009 | 0.0012 | 0.0071 | weak |
| 6.258 | V4 (F p 100%) | C1 (F p 36%, As s 29% and Sc d 24%) | 0.0020, 0.0005, 0.0005 | 0.0033 | 0.0008 | 0.0008 | weak |
| 6.300 | V5 (F p 100%) | C1 (F p 36%, As s 29% and Sc d 24%) | 0.0005, 0.0003, 0.0005 | 0.0008 | 0.0006 | 0.0008 | forbidden |
| 6.368 | V2 (F p 100%) | C2 (Sc d 41%, F p 29% and As s 21%) | 0.0003, 0.0012, 0.0003 | 0.0005 | 0.0020 | 0.0004 | weak |
| 6.370 | V6 (F p 99%) | C1 (F p 36%, As s 29% and Sc d 24%) | 0.0015, 0.0001, 0.0015 | 0.0024 | 0.0002 | 0.0025 | weak |
| 6.481 | V7 (F p 99%) | C1 (F p 36%, As s 29% and Sc d 24%) | 0.0017, 0.0004, 0.0014 | 0.0030 | 0.0006 | 0.0025 | weak |
| 6.499 | V3 (F p 100%) | C2 (Sc d 41%, F p 29% and As s 21%) | 0.0006, 0.0000, 0.0028 | 0.0009 | 0.0001 | 0.0049 | weak |
| 6.513 | V4 (F p 100%) | C2 (Sc d 41%, F p 29% and As s 21%) | 0.0001, 0.0008, 0.0011 | 0.0002 | 0.0014 | 0.0018 | weak |
| 6.521 | V1 (F p 100%) | C3 (Sc d 72% and F p 15%) | 0.0001, 0.0001, 0.0005 | 0.0001 | 0.0001 | 0.0009 | forbidden |

At (0, 0, 0.5):

| ΔE (eV) | From | To | r² along x, y, z (Å²) | f along x | f along y | f along z | Kind |
| --- | --- | --- | --- | --- | --- | --- | --- |
| 6.020 | V1 (F p 100%) | C1 (F p 36%, As s 28% and Sc d 27%) | 0.0004, 0.0001, 0.0000 | 0.0006 | 0.0001 | 0.0000 | forbidden |
| 6.146 | V2 (F p 100%) | C1 (F p 36%, As s 28% and Sc d 27%) | 0.0000, 0.0000, 0.0001 | 0.0000 | 0.0000 | 0.0002 | forbidden |
| 6.278 | V3 (F p 100%) | C1 (F p 36%, As s 28% and Sc d 27%) | 0.0004, 0.0008, 0.0006 | 0.0006 | 0.0013 | 0.0009 | weak |
| 6.294 | V4 (F p 100%) | C1 (F p 36%, As s 28% and Sc d 27%) | 0.0006, 0.0001, 0.0004 | 0.0010 | 0.0002 | 0.0007 | weak |
| 6.321 | V1 (F p 100%) | C2 (Sc d 54%, F p 23% and As s 15%) | 0.0000, 0.0000, 0.0000 | 0.0000 | 0.0001 | 0.0001 | forbidden |
| 6.326 | V5 (F p 100%) | C1 (F p 36%, As s 28% and Sc d 27%) | 0.0005, 0.0005, 0.0011 | 0.0008 | 0.0008 | 0.0018 | weak |
| 6.405 | V6 (F p 99%) | C1 (F p 36%, As s 28% and Sc d 27%) | 0.0000, 0.0001, 0.0005 | 0.0000 | 0.0002 | 0.0009 | forbidden |
| 6.447 | V2 (F p 100%) | C2 (Sc d 54%, F p 23% and As s 15%) | 0.0003, 0.0001, 0.0002 | 0.0005 | 0.0001 | 0.0004 | forbidden |
| 6.471 | V1 (F p 100%) | C3 (F p 35%, Sc d 29% and As s 25%) | 0.0000, 0.0001, 0.0006 | 0.0000 | 0.0001 | 0.0009 | forbidden |
| 6.515 | V7 (F p 99%) | C1 (F p 36%, As s 28% and Sc d 27%) | 0.0000, 0.0004, 0.0000 | 0.0000 | 0.0007 | 0.0000 | forbidden |
| 6.545 | V1 (F p 100%) | C4 (Sc d 76% and F p 14%) | 0.0000, 0.0001, 0.0008 | 0.0001 | 0.0002 | 0.0014 | weak |
| 6.566 | V8 (F p 99%) | C1 (F p 36%, As s 28% and Sc d 27%) | 0.0082, 0.0002, 0.0000 | 0.0141 | 0.0003 | 0.0000 | weak |

The lowest transition, at Γ, goes from F p 100% to F p 36%, As s 29% and Sc d 24%. It is forbidden. None of the transitions listed is allowed.

#### The spectrum

These are rows of VASP's imaginary part, every 0.1 eV and then every 0.5, on the 4×4×2 mesh, from just under the gap, before any shift.

```
  frequency dependent IMAGINARY DIELECTRIC FUNCTION (independent particle, no local field effects) density-density
     E(ev)      X         Y         Z        XY        YZ        ZX
    5.700000    0.000000    0.000000    0.000000    0.000000    0.000000    0.000000
    5.800000    0.000000    0.000000    0.000000    0.000000    0.000000    0.000000
    5.900000    0.000000    0.000000    0.000000    0.000000    0.000000    0.000000
    6.000000    0.000109    0.000017    0.000021   -0.000023   -0.000000   -0.000031
    6.100000    0.006111    0.001124    0.001717   -0.000026   -0.000412   -0.002694
    6.200000    0.002343    0.002778    0.006771   -0.000696   -0.001771   -0.000081
    6.300000    0.010929    0.019680    0.030578    0.004554   -0.017035   -0.000606
    6.400000    0.008591    0.012490    0.021583   -0.001935   -0.000735    0.001039
    6.500000    0.005786    0.010953    0.029894   -0.002720   -0.004627   -0.001144
    6.600000    0.130218    0.080355    0.104579   -0.013371    0.027630    0.006007
    6.700000    0.224462    0.295493    0.285122   -0.078910    0.073767   -0.071116
    6.800000    0.283430    0.126094    0.142428    0.024372    0.012577    0.000529
    6.900000    0.216831    0.441235    0.477764    0.024098    0.010318   -0.007572
    7.000000    0.387724    0.545087    0.935252    0.018823   -0.132387   -0.058662
    7.100000    0.760429    0.574990    0.816042   -0.159469   -0.129880    0.093033
    7.200000    0.983068    0.884147    1.011465   -0.030566   -0.028707    0.240950
    7.300000    0.924699    1.327007    0.745757    0.106948   -0.116593    0.071436
    7.400000    0.802506    1.245465    0.677155    0.031663   -0.169723    0.176097
    7.500000    0.956436    1.222154    0.837392   -0.000546   -0.212097    0.158790
    7.600000    1.235896    1.423836    1.144593    0.082874   -0.169060    0.190783
    7.700000    1.267464    1.720216    1.181499   -0.106366   -0.013817   -0.059491
    7.800000    1.079481    1.560498    0.958757   -0.082501   -0.161965   -0.079267
    7.900000    1.229842    1.293547    1.098724   -0.094431   -0.266526   -0.005914
    8.000000    0.857221    1.120479    1.202085   -0.017553   -0.235149   -0.011165
    8.100000    1.082832    1.128399    1.222376    0.042587   -0.167997    0.060161
    8.200000    1.384026    0.961089    1.089381   -0.105239   -0.075242   -0.084411
    8.300000    1.302061    1.157009    0.967312    0.004867    0.069606   -0.057391
    8.400000    0.904823    0.932363    0.706199    0.031293   -0.051634   -0.057326
    8.500000    0.764908    0.877213    0.830409   -0.054862   -0.040580   -0.114191
    8.600000    0.739101    0.723785    0.716726   -0.075233    0.040069   -0.170839
    8.700000    0.885944    0.749333    0.865136   -0.158434    0.178546   -0.258757
    8.800000    0.699789    0.660854    0.633780   -0.069172    0.037768   -0.099609
    8.900000    0.642319    0.708717    0.580571   -0.074788    0.068276   -0.095960
    9.000000    0.833921    0.842435    0.619546   -0.136823    0.067335   -0.031826
    9.100000    0.765817    0.863318    0.677202   -0.123803    0.042173    0.010814
    9.200000    0.856410    0.918147    0.581807   -0.141524    0.095805   -0.055553
    9.300000    0.829002    1.023150    0.739097   -0.296900    0.074115    0.044271
    9.400000    1.036068    1.090235    0.824000   -0.314553    0.024039   -0.000281
    9.500000    0.818330    0.860119    0.644216   -0.062180   -0.067448   -0.027684
    9.600000    0.938625    0.909521    0.671082   -0.113392    0.093443   -0.002012
    9.700000    0.914782    0.771143    0.700233   -0.071954   -0.052277   -0.027013
    9.800000    0.706586    1.020396    0.608090   -0.113819   -0.063385    0.040851
    9.900000    0.738357    0.854243    0.577843   -0.084565   -0.029834   -0.048035
   10.000000    0.877514    1.157983    0.589944    0.025117   -0.025206   -0.022704
   10.100000    0.821020    0.845494    0.633651    0.016586   -0.034998   -0.041706
   10.200000    0.803077    0.933379    0.480113   -0.005206    0.030717    0.006330
   10.300000    0.871036    0.733034    0.608659    0.095807   -0.009464    0.016197
   10.400000    0.840356    0.821025    0.919348   -0.028591   -0.021705    0.021946
   10.500000    1.078660    0.956839    1.099069    0.070933    0.041205   -0.064327
   10.600000    0.848777    1.240331    0.830745    0.038770    0.144221   -0.073556
   10.700000    0.808117    1.224288    1.127113    0.058724   -0.017638    0.079993
   10.800000    2.361070    4.145741    1.449751   -0.214059    0.679647   -0.620005
   10.900000    0.953507    1.428384    1.575489    0.004129    0.366635   -0.174758
   11.000000    0.983292    0.904485    3.330033    0.095488    0.510368    0.161699
   11.100000    1.033035    1.004584    1.057844    0.066437    0.067989    0.126120
   11.200000    1.059070    1.001745    2.100437    0.020269    0.065806   -0.017648
   11.300000    1.980422    0.904908    1.783285   -0.186319   -0.086613    0.838721
   11.400000    1.474921    2.146516    1.880139    0.265338   -0.466789   -0.342719
   11.500000    1.406970    1.056366    0.838353    0.049945   -0.059821   -0.079319
   11.600000    0.967672    0.900768    0.924344   -0.017509   -0.122478    0.070979
   11.700000    2.139400    1.224640    1.022303    0.276359   -0.098617    0.119707
   11.800000    1.816108    1.288265    1.007357   -0.408114   -0.362281    0.435998
   11.900000    0.968780    2.450555    0.984551    0.170299   -0.390019   -0.109999
   12.000000    0.968008    1.056463    0.733708    0.096241   -0.055741   -0.018567
   12.100000    0.891373    0.977218    0.695445   -0.067794   -0.034948   -0.062154
   12.200000    0.919749    1.085223    0.711234   -0.005677   -0.000613    0.011784
   12.300000    1.026176    0.997875    0.838931   -0.103408    0.002394   -0.030821
   12.400000    1.042579    0.978904    0.790021   -0.063571   -0.006986   -0.006998
   12.500000    0.931387    0.771935    0.766117   -0.031523    0.031148   -0.035573
   12.600000    0.881211    0.927780    0.720412   -0.016094   -0.011567   -0.060630
   12.700000    1.014913    1.232266    0.749536   -0.037906    0.080254   -0.055071
   12.800000    1.200202    1.142552    0.848259    0.062161    0.060776   -0.020529
   12.900000    0.940729    0.957136    1.053932    0.010287    0.073806   -0.052455
   13.000000    1.007835    0.972195    1.057306    0.001753    0.117634    0.036114
   13.100000    0.931487    0.876618    1.030069   -0.009277    0.018518    0.027978
   13.200000    0.971848    1.048884    0.955215   -0.086033   -0.026038    0.016344
   13.300000    0.964394    0.979695    0.937181    0.004155    0.011974    0.021230
   13.400000    0.927207    0.959762    0.949607   -0.041610    0.001467   -0.024651
   13.500000    1.076157    0.981001    0.974285    0.019225   -0.027568   -0.015490
   13.600000    1.169734    0.910105    1.008459    0.050383   -0.080104   -0.010387
   13.700000    1.196575    0.927783    1.121594    0.011667   -0.021881    0.057760
   13.800000    1.316825    0.969025    1.212347   -0.035457    0.004342    0.093547
   13.900000    1.220104    1.074779    1.123806    0.024780   -0.052743    0.079785
   14.000000    1.256031    1.059074    1.056396   -0.045564   -0.086295    0.121740
   14.100000    1.295994    1.092376    1.176128   -0.005653   -0.081052    0.066436
   14.200000    1.391241    1.195891    1.258001   -0.024635   -0.077609    0.080328
   14.300000    1.375631    1.272078    1.327733    0.029631   -0.022619    0.116867
   14.400000    1.367140    1.286207    1.208384    0.057670    0.053295    0.109860
   14.500000    1.302067    1.229181    1.190092    0.074115    0.009380    0.082215
   14.600000    1.360072    1.287917    1.053289    0.073180   -0.047020    0.058356
   14.700000    1.222793    1.320116    1.143128   -0.013097   -0.030505    0.065977
   14.800000    1.369852    1.247093    1.040636    0.060917   -0.051096    0.043351
   14.900000    1.341233    1.346647    1.331672    0.010841    0.010067    0.019012
   15.000000    1.239687    1.375793    1.198449   -0.032876   -0.051765    0.077688
   15.100000    1.089531    1.226779    1.193353   -0.031954   -0.035268    0.132093
   15.200000    1.154632    1.176858    1.226857    0.006715    0.006557    0.120572
   15.300000    1.160803    1.124331    1.167007   -0.071838   -0.036612    0.083726
   15.400000    1.155516    1.057550    1.271225   -0.074884   -0.006924    0.123685
   15.500000    1.087430    1.113593    1.213277    0.004623   -0.060598    0.067102
   15.600000    1.151050    1.107504    1.182058   -0.016407   -0.032739   -0.000556
   15.700000    1.106477    1.279358    1.329036    0.030350   -0.015153    0.002805
   15.800000    1.023149    1.184967    1.071647    0.086402   -0.097349   -0.032440
   15.900000    1.159236    1.262047    1.175109   -0.027208    0.066112   -0.070723
   16.000000    1.108844    1.211830    1.092286    0.023293    0.056990   -0.095925
   16.500000    0.775952    0.888339    0.884407    0.041767   -0.006506   -0.072052
   17.000000    0.765006    0.784292    0.757848    0.022923   -0.009672   -0.000570
   17.500000    0.750751    0.758187    0.845911   -0.015455   -0.003969   -0.016172
   18.000000    0.692885    0.660895    0.730458   -0.009096    0.000786    0.003117
   18.500000    0.757059    0.803040    0.796617   -0.023682    0.038458    0.033060
   19.000000    0.818543    0.718214    0.748818   -0.005282    0.005539    0.007124
   19.500000    0.877479    0.819567    0.805710    0.010589    0.034419    0.048483
   20.000000    0.927228    0.882523    0.945099   -0.009335   -0.031832    0.007869
   20.500000    0.903495    0.999035    1.014774   -0.026007   -0.037396   -0.005461
   21.000000    1.035905    0.984755    0.988598    0.012829   -0.015253    0.005155
   21.500000    1.057485    1.038857    0.999042    0.019812   -0.005091   -0.038963
   22.000000    0.901450    0.938604    0.952962    0.054843    0.028897    0.001188
   22.500000    0.931183    0.995175    0.937215    0.031163    0.026153    0.033920
   23.000000    0.933056    1.028076    0.866467   -0.036769   -0.015991    0.001924
```

Every transition under 30 eV was moved up by the 1.772 eV that brings the gap to HSE06's, with its dipole kept, and ε₁ was found again. That takes the mean static permittivity from 1.94 to 1.83, with principal values from 1.81 to 1.86.

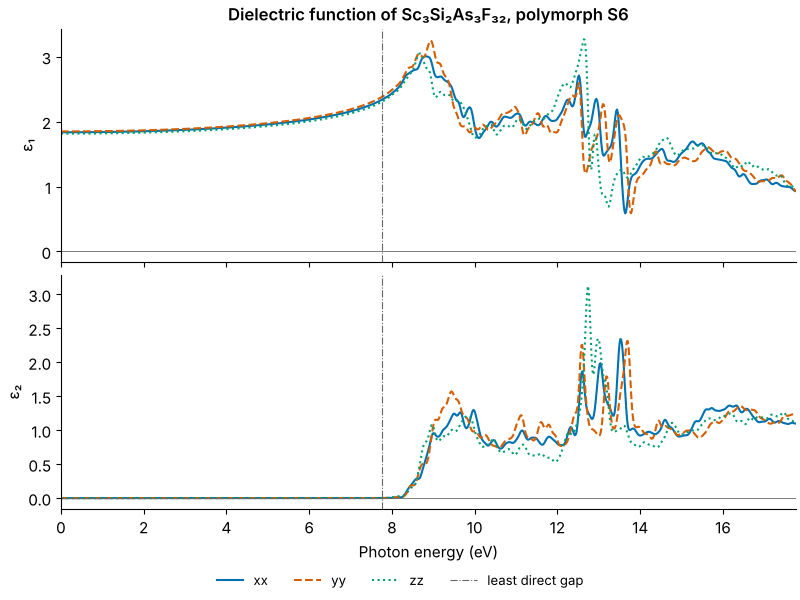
The real (top) and imaginary (bottom) diagonal parts of the dielectric tensor from independent transitions in r²SCAN+rVV10, moved up by 1.77 eV to HSE06's gap, smoothed by 0.05 eV.

The table gives the tensor that results, in the axes above, each value as a mean over 0.02 eV. The complex index is n + ik = √ε, the absorption coefficient is α = 4πk/λ, and the reflectance face on is |(√ε − 1)/(√ε + 1)|². In the table n, k and α are those of the mean of the tensor's diagonal, and R is the mean over its three principal polarisations.

| Energy (eV) | ε₁ xx | ε₁ yy | ε₁ zz | ε₁ xy | ε₁ xz | ε₁ yz | ε₂ xx | ε₂ yy | ε₂ zz | ε₂ xy | ε₂ xz | ε₂ yz | n | k | α (1/µm) | R (%) |
| --- | --- | --- | --- | --- | --- | --- | --- | --- | --- | --- | --- | --- | --- | --- | --- | --- |
| 0.0 | 1.84 | 1.85 | 1.82 | -0.01 | 0.00 | -0.01 | 0.00 | 0.00 | 0.00 | 0.00 | 0.00 | 0.00 | 1.354 | 0.000 | 0.00 | 2.3 |
| 0.5 | 1.84 | 1.85 | 1.82 | -0.01 | 0.00 | -0.01 | 0.00 | 0.00 | 0.00 | 0.00 | 0.00 | 0.00 | 1.354 | 0.000 | 0.00 | 2.3 |
| 1.0 | 1.84 | 1.85 | 1.82 | -0.01 | 0.00 | -0.01 | 0.00 | 0.00 | 0.00 | 0.00 | 0.00 | 0.00 | 1.355 | 0.000 | 0.00 | 2.3 |
| 1.5 | 1.84 | 1.86 | 1.82 | -0.01 | 0.00 | -0.01 | 0.00 | 0.00 | 0.00 | 0.00 | 0.00 | 0.00 | 1.357 | 0.000 | 0.00 | 2.3 |
| 2.0 | 1.85 | 1.87 | 1.83 | -0.01 | 0.00 | -0.01 | 0.00 | 0.00 | 0.00 | 0.00 | 0.00 | 0.00 | 1.360 | 0.000 | 0.00 | 2.3 |
| 2.5 | 1.86 | 1.88 | 1.84 | -0.01 | 0.00 | -0.01 | 0.00 | 0.00 | 0.00 | 0.00 | 0.00 | 0.00 | 1.364 | 0.000 | 0.00 | 2.4 |
| 3.0 | 1.87 | 1.89 | 1.85 | -0.01 | 0.00 | -0.01 | 0.00 | 0.00 | 0.00 | 0.00 | 0.00 | 0.00 | 1.368 | 0.000 | 0.00 | 2.4 |
| 3.5 | 1.89 | 1.90 | 1.87 | -0.01 | 0.00 | -0.01 | 0.00 | 0.00 | 0.00 | 0.00 | 0.00 | 0.00 | 1.374 | 0.000 | 0.00 | 2.5 |
| 4.0 | 1.91 | 1.92 | 1.88 | -0.01 | 0.00 | -0.01 | 0.00 | 0.00 | 0.00 | 0.00 | 0.00 | 0.00 | 1.380 | 0.000 | 0.00 | 2.6 |
| 4.5 | 1.93 | 1.95 | 1.91 | -0.01 | 0.00 | -0.01 | 0.00 | 0.00 | 0.00 | 0.00 | 0.00 | 0.00 | 1.388 | 0.000 | 0.00 | 2.6 |
| 5.0 | 1.96 | 1.98 | 1.93 | -0.01 | 0.00 | -0.01 | 0.00 | 0.00 | 0.00 | 0.00 | 0.00 | 0.00 | 1.398 | 0.000 | 0.00 | 2.8 |
| 5.5 | 1.99 | 2.01 | 1.96 | -0.02 | 0.00 | -0.01 | 0.00 | 0.00 | 0.00 | 0.00 | 0.00 | 0.00 | 1.410 | 0.000 | 0.00 | 2.9 |
| 6.0 | 2.03 | 2.06 | 2.01 | -0.02 | 0.00 | -0.01 | 0.00 | 0.00 | 0.00 | 0.00 | 0.00 | 0.00 | 1.425 | 0.000 | 0.00 | 3.1 |
| 6.5 | 2.09 | 2.11 | 2.06 | -0.02 | 0.00 | -0.02 | 0.00 | 0.00 | 0.00 | 0.00 | 0.00 | 0.00 | 1.444 | 0.000 | 0.00 | 3.3 |
| 6.8 | 2.13 | 2.16 | 2.10 | -0.02 | 0.00 | -0.02 | 0.00 | 0.00 | 0.00 | 0.00 | 0.00 | 0.00 | 1.458 | 0.000 | 0.00 | 3.5 |
| 6.9 | 2.14 | 2.17 | 2.11 | -0.02 | 0.00 | -0.02 | 0.00 | 0.00 | 0.00 | 0.00 | 0.00 | 0.00 | 1.464 | 0.000 | 0.00 | 3.5 |
| 7.0 | 2.16 | 2.19 | 2.13 | -0.02 | 0.00 | -0.02 | 0.00 | 0.00 | 0.00 | 0.00 | 0.00 | 0.00 | 1.469 | 0.000 | 0.00 | 3.6 |
| 7.1 | 2.18 | 2.21 | 2.14 | -0.02 | 0.00 | -0.02 | 0.00 | 0.00 | 0.00 | 0.00 | 0.00 | 0.00 | 1.475 | 0.000 | 0.00 | 3.7 |
| 7.2 | 2.19 | 2.23 | 2.16 | -0.02 | 0.00 | -0.02 | 0.00 | 0.00 | 0.00 | 0.00 | 0.00 | 0.00 | 1.482 | 0.000 | 0.00 | 3.8 |
| 7.3 | 2.21 | 2.25 | 2.18 | -0.02 | 0.00 | -0.02 | 0.00 | 0.00 | 0.00 | 0.00 | 0.00 | 0.00 | 1.488 | 0.000 | 0.00 | 3.9 |
| 7.4 | 2.24 | 2.27 | 2.20 | -0.02 | 0.00 | -0.02 | 0.00 | 0.00 | 0.00 | 0.00 | 0.00 | 0.00 | 1.496 | 0.000 | 0.00 | 3.9 |
| 7.5 | 2.26 | 2.30 | 2.23 | -0.03 | 0.00 | -0.03 | 0.00 | 0.00 | 0.00 | 0.00 | 0.00 | 0.00 | 1.504 | 0.000 | 0.00 | 4.1 |
| 7.6 | 2.29 | 2.33 | 2.26 | -0.03 | 0.00 | -0.03 | 0.00 | 0.00 | 0.00 | 0.00 | 0.00 | 0.00 | 1.513 | 0.000 | 0.00 | 4.2 |
| 7.7 | 2.32 | 2.36 | 2.29 | -0.03 | 0.00 | -0.03 | 0.00 | 0.00 | 0.00 | 0.00 | 0.00 | 0.00 | 1.524 | 0.000 | 0.00 | 4.3 |
| 7.8 | 2.35 | 2.40 | 2.32 | -0.03 | 0.00 | -0.03 | 0.00 | 0.00 | 0.00 | 0.00 | 0.00 | 0.00 | 1.535 | 0.000 | 0.02 | 4.5 |
| 7.9 | 2.39 | 2.44 | 2.36 | -0.03 | 0.01 | -0.04 | 0.01 | 0.00 | 0.00 | 0.00 | 0.00 | 0.00 | 1.548 | 0.001 | 0.09 | 4.6 |
| 8.0 | 2.43 | 2.49 | 2.41 | -0.03 | 0.01 | -0.04 | 0.00 | 0.00 | 0.00 | 0.00 | 0.00 | 0.00 | 1.563 | 0.001 | 0.06 | 4.8 |
| 8.1 | 2.49 | 2.54 | 2.46 | -0.03 | 0.00 | -0.04 | 0.01 | 0.02 | 0.03 | 0.00 | 0.00 | -0.02 | 1.580 | 0.007 | 0.54 | 5.1 |
| 8.2 | 2.55 | 2.60 | 2.51 | -0.04 | 0.01 | -0.03 | 0.01 | 0.02 | 0.02 | 0.00 | 0.00 | 0.00 | 1.599 | 0.005 | 0.45 | 5.3 |
| 8.3 | 2.67 | 2.72 | 2.62 | -0.03 | 0.01 | -0.03 | 0.02 | 0.01 | 0.03 | 0.00 | 0.01 | 0.00 | 1.634 | 0.006 | 0.53 | 5.8 |
| 8.4 | 2.72 | 2.83 | 2.68 | -0.06 | -0.01 | -0.04 | 0.17 | 0.09 | 0.08 | -0.02 | -0.01 | 0.01 | 1.657 | 0.035 | 2.96 | 6.1 |
| 8.5 | 2.76 | 2.79 | 2.72 | 0.00 | 0.06 | -0.11 | 0.23 | 0.17 | 0.17 | -0.03 | -0.04 | 0.03 | 1.661 | 0.057 | 4.94 | 6.2 |
| 8.6 | 2.78 | 3.04 | 3.01 | -0.07 | 0.03 | -0.13 | 0.37 | 0.25 | 0.23 | 0.05 | -0.01 | -0.01 | 1.717 | 0.082 | 7.14 | 7.1 |
| 8.7 | 3.00 | 3.07 | 3.11 | -0.07 | 0.05 | -0.17 | 0.22 | 0.49 | 0.57 | -0.01 | 0.01 | -0.02 | 1.753 | 0.122 | 10.72 | 7.7 |
| 8.8 | 3.03 | 2.94 | 2.77 | -0.08 | 0.14 | -0.06 | 0.45 | 0.46 | 0.87 | 0.01 | -0.07 | -0.06 | 1.716 | 0.173 | 15.39 | 7.4 |
| 8.9 | 2.96 | 3.25 | 2.84 | 0.02 | 0.12 | -0.04 | 0.64 | 0.58 | 0.91 | -0.09 | 0.14 | -0.20 | 1.749 | 0.204 | 18.40 | 8.0 |
| 9.0 | 2.71 | 3.19 | 2.38 | 0.05 | -0.03 | -0.07 | 1.14 | 1.21 | 1.22 | 0.10 | 0.23 | -0.07 | 1.697 | 0.351 | 31.98 | 8.3 |
| 9.1 | 2.70 | 2.80 | 2.43 | -0.12 | 0.03 | -0.12 | 0.94 | 1.07 | 0.78 | 0.03 | 0.14 | -0.15 | 1.649 | 0.282 | 26.04 | 7.1 |
| 9.2 | 2.75 | 2.88 | 2.50 | -0.10 | 0.03 | -0.04 | 1.03 | 1.44 | 0.95 | -0.03 | 0.27 | -0.25 | 1.681 | 0.339 | 31.61 | 8.0 |
| 9.3 | 2.62 | 2.71 | 2.37 | 0.02 | -0.21 | 0.06 | 1.03 | 1.29 | 0.85 | -0.03 | 0.06 | -0.21 | 1.635 | 0.323 | 30.47 | 7.2 |
| 9.4 | 2.54 | 2.65 | 2.37 | -0.13 | -0.23 | 0.11 | 1.12 | 1.53 | 0.96 | 0.11 | 0.06 | -0.04 | 1.631 | 0.369 | 35.19 | 7.6 |
| 9.5 | 2.43 | 2.10 | 2.21 | -0.13 | -0.08 | -0.05 | 1.34 | 1.43 | 1.05 | -0.18 | -0.01 | -0.10 | 1.555 | 0.409 | 39.38 | 7.1 |
| 9.6 | 2.42 | 2.07 | 2.36 | -0.05 | -0.06 | -0.07 | 1.09 | 1.50 | 1.11 | -0.08 | -0.14 | -0.19 | 1.562 | 0.395 | 38.39 | 7.1 |
| 9.7 | 2.00 | 1.95 | 2.26 | 0.06 | -0.04 | 0.08 | 1.29 | 1.19 | 1.13 | -0.07 | 0.10 | -0.19 | 1.494 | 0.403 | 39.63 | 6.5 |
| 9.8 | 2.15 | 1.97 | 2.10 | -0.02 | -0.18 | 0.16 | 1.05 | 1.20 | 1.24 | -0.02 | -0.04 | -0.26 | 1.493 | 0.390 | 38.75 | 6.3 |
| 9.9 | 2.27 | 1.78 | 1.90 | -0.08 | -0.17 | 0.27 | 1.20 | 0.96 | 1.24 | 0.01 | 0.01 | -0.12 | 1.460 | 0.388 | 38.90 | 6.0 |
| 10.0 | 1.78 | 1.93 | 1.69 | -0.03 | -0.07 | 0.22 | 1.33 | 1.02 | 0.95 | -0.14 | 0.00 | -0.02 | 1.399 | 0.394 | 39.91 | 5.4 |
| 10.1 | 1.65 | 1.81 | 1.76 | -0.03 | -0.09 | 0.08 | 1.06 | 0.92 | 0.93 | 0.00 | -0.04 | -0.01 | 1.366 | 0.354 | 36.21 | 4.6 |
| 10.2 | 1.86 | 2.00 | 1.93 | -0.08 | -0.11 | 0.13 | 0.83 | 0.92 | 0.74 | -0.04 | -0.07 | -0.05 | 1.420 | 0.293 | 30.29 | 4.4 |
| 10.3 | 1.89 | 1.89 | 1.90 | -0.05 | -0.14 | 0.20 | 0.74 | 0.90 | 0.82 | 0.00 | -0.12 | 0.02 | 1.407 | 0.291 | 30.43 | 4.3 |
| 10.4 | 2.00 | 1.89 | 2.01 | -0.09 | -0.14 | 0.14 | 0.83 | 0.77 | 0.80 | -0.05 | -0.19 | 0.01 | 1.430 | 0.280 | 29.51 | 4.4 |
| 10.5 | 1.87 | 1.95 | 1.74 | -0.07 | 0.08 | 0.05 | 0.85 | 0.81 | 0.85 | -0.12 | -0.24 | 0.13 | 1.394 | 0.299 | 31.79 | 4.3 |
| 10.6 | 1.98 | 2.08 | 1.85 | -0.04 | 0.09 | 0.05 | 0.71 | 0.74 | 0.71 | -0.06 | -0.12 | 0.06 | 1.427 | 0.253 | 27.13 | 4.2 |
| 10.7 | 2.11 | 2.15 | 1.97 | -0.13 | 0.09 | 0.05 | 0.75 | 0.86 | 0.64 | -0.10 | -0.10 | 0.09 | 1.464 | 0.256 | 27.81 | 4.6 |
| 10.8 | 2.08 | 2.14 | 1.96 | -0.10 | 0.08 | 0.00 | 0.77 | 0.82 | 0.71 | -0.14 | 0.00 | 0.04 | 1.459 | 0.262 | 28.72 | 4.6 |
| 10.9 | 2.03 | 2.14 | 1.86 | -0.12 | -0.01 | 0.07 | 0.84 | 0.89 | 0.67 | -0.15 | -0.09 | 0.02 | 1.445 | 0.277 | 30.65 | 4.6 |
| 11.0 | 2.09 | 2.23 | 2.01 | -0.13 | 0.07 | 0.00 | 0.88 | 1.18 | 0.62 | -0.31 | -0.05 | 0.05 | 1.483 | 0.301 | 33.52 | 5.3 |
| 11.1 | 2.19 | 2.23 | 2.02 | -0.08 | 0.04 | -0.05 | 0.96 | 1.17 | 0.80 | -0.34 | 0.02 | 0.04 | 1.500 | 0.326 | 36.64 | 5.7 |
| 11.2 | 1.87 | 1.68 | 1.91 | 0.28 | -0.01 | -0.02 | 0.94 | 0.99 | 0.87 | -0.27 | 0.00 | 0.00 | 1.390 | 0.336 | 38.14 | 4.9 |
| 11.3 | 2.02 | 1.96 | 1.92 | 0.08 | 0.02 | 0.06 | 0.81 | 0.91 | 0.61 | -0.12 | -0.02 | -0.04 | 1.428 | 0.272 | 31.10 | 4.4 |
| 11.4 | 1.93 | 1.91 | 1.94 | 0.13 | 0.00 | -0.02 | 0.89 | 0.84 | 0.60 | -0.11 | 0.03 | 0.09 | 1.416 | 0.274 | 31.66 | 4.3 |
| 11.5 | 1.94 | 2.12 | 1.98 | 0.13 | 0.04 | 0.00 | 0.92 | 0.92 | 0.64 | -0.13 | -0.01 | 0.02 | 1.447 | 0.285 | 33.25 | 4.7 |
| 11.6 | 1.94 | 1.97 | 2.03 | 0.18 | -0.05 | -0.04 | 0.85 | 1.29 | 0.74 | -0.18 | 0.05 | -0.08 | 1.446 | 0.332 | 39.04 | 5.2 |
| 11.7 | 2.13 | 1.93 | 2.08 | 0.19 | -0.03 | 0.05 | 0.82 | 0.95 | 0.59 | -0.06 | -0.02 | -0.04 | 1.455 | 0.270 | 32.05 | 4.7 |
| 11.8 | 2.06 | 1.87 | 2.14 | 0.15 | -0.01 | 0.02 | 0.89 | 1.20 | 0.60 | -0.01 | -0.02 | -0.09 | 1.456 | 0.309 | 36.95 | 5.1 |
| 11.9 | 2.04 | 1.91 | 2.14 | 0.12 | 0.00 | 0.14 | 0.83 | 0.89 | 0.52 | -0.01 | -0.02 | 0.01 | 1.448 | 0.258 | 31.14 | 4.5 |
| 12.0 | 2.01 | 1.76 | 2.37 | 0.12 | -0.02 | 0.03 | 0.75 | 0.83 | 0.57 | -0.05 | -0.01 | 0.01 | 1.452 | 0.247 | 30.07 | 4.5 |
| 12.1 | 2.08 | 2.05 | 2.54 | 0.10 | -0.03 | 0.09 | 0.80 | 0.78 | 0.69 | 0.07 | 0.02 | -0.03 | 1.512 | 0.251 | 30.74 | 5.1 |
| 12.2 | 2.31 | 2.15 | 2.62 | 0.13 | -0.07 | 0.12 | 0.79 | 0.74 | 0.84 | 0.07 | 0.02 | -0.01 | 1.556 | 0.254 | 31.43 | 5.7 |
| 12.3 | 2.35 | 2.32 | 2.43 | 0.00 | -0.20 | 0.19 | 1.05 | 0.89 | 0.93 | 0.01 | -0.15 | 0.09 | 1.569 | 0.305 | 38.05 | 6.2 |
| 12.4 | 2.24 | 2.39 | 2.71 | 0.06 | 0.06 | 0.03 | 0.85 | 1.22 | 0.95 | 0.04 | -0.05 | 0.06 | 1.596 | 0.315 | 39.55 | 6.7 |
| 12.5 | 2.81 | 2.33 | 2.81 | -0.06 | -0.28 | 0.24 | 0.89 | 1.04 | 1.14 | 0.08 | 0.02 | -0.03 | 1.657 | 0.309 | 39.15 | 7.4 |
| 12.6 | 2.10 | 0.54 | 3.15 | 0.13 | 0.06 | 0.01 | 2.20 | 3.17 | 1.63 | -0.15 | -0.54 | 0.62 | 1.574 | 0.741 | 94.61 | 14.3 |
| 12.7 | 2.00 | 1.18 | 4.02 | 0.05 | 0.01 | 0.22 | 1.11 | 1.52 | 3.16 | -0.12 | -0.55 | 0.82 | 1.655 | 0.583 | 75.10 | 10.1 |
| 12.8 | 2.01 | 1.61 | 0.45 | 0.13 | 0.30 | -0.67 | 1.14 | 1.04 | 2.45 | 0.08 | -0.05 | 0.40 | 1.305 | 0.590 | 76.55 | 10.6 |
| 12.9 | 2.46 | 1.70 | 2.68 | 0.13 | 0.00 | -0.66 | 1.01 | 0.97 | 2.04 | 0.14 | -0.14 | -0.24 | 1.569 | 0.426 | 55.73 | 7.5 |
| 13.0 | 2.65 | 1.80 | 1.54 | -0.03 | 1.00 | -0.39 | 1.94 | 0.93 | 2.54 | -0.05 | 0.31 | 0.00 | 1.531 | 0.590 | 77.75 | 10.3 |
| 13.1 | 1.33 | 2.49 | 1.02 | 0.26 | -0.44 | -0.25 | 1.36 | 1.14 | 1.50 | -0.04 | 0.24 | 0.03 | 1.360 | 0.489 | 64.94 | 8.1 |
| 13.2 | 1.45 | 1.56 | 0.65 | 0.11 | 0.07 | -0.04 | 1.41 | 2.31 | 1.81 | 0.38 | -0.33 | -0.42 | 1.311 | 0.704 | 94.20 | 10.3 |
| 13.3 | 1.53 | 1.50 | 0.98 | -0.12 | 0.21 | -0.08 | 1.27 | 1.02 | 0.91 | 0.06 | 0.06 | -0.06 | 1.235 | 0.432 | 58.23 | 4.9 |
| 13.4 | 2.10 | 1.87 | 1.15 | 0.12 | 0.14 | -0.10 | 1.05 | 0.99 | 0.99 | -0.03 | 0.08 | -0.16 | 1.358 | 0.371 | 50.45 | 5.0 |
| 13.5 | 2.11 | 2.24 | 1.25 | 0.17 | 0.25 | -0.12 | 2.70 | 1.41 | 0.98 | 0.63 | 0.20 | -0.06 | 1.481 | 0.574 | 78.52 | 8.6 |
| 13.6 | 0.83 | 1.99 | 1.30 | -0.06 | -0.20 | -0.11 | 2.77 | 1.94 | 1.17 | -0.81 | 0.64 | -0.55 | 1.372 | 0.713 | 98.32 | 10.4 |
| 13.7 | 0.95 | 1.36 | 1.15 | 0.05 | -0.14 | 0.15 | 0.88 | 3.05 | 0.91 | 0.14 | -0.08 | -0.49 | 1.253 | 0.643 | 89.34 | 8.4 |
| 13.8 | 1.21 | 0.73 | 1.29 | -0.12 | -0.12 | 0.23 | 0.99 | 1.11 | 0.80 | 0.06 | -0.06 | -0.07 | 1.123 | 0.429 | 60.07 | 5.0 |
| 13.9 | 1.23 | 1.09 | 1.35 | 0.01 | 0.01 | 0.18 | 0.98 | 0.99 | 0.80 | -0.03 | -0.05 | -0.05 | 1.174 | 0.395 | 55.62 | 4.0 |
| 14.0 | 1.33 | 1.12 | 1.47 | -0.04 | -0.01 | 0.13 | 0.94 | 1.07 | 0.77 | 0.00 | 0.02 | 0.04 | 1.206 | 0.385 | 54.57 | 4.0 |
| 14.1 | 1.40 | 1.22 | 1.46 | 0.01 | 0.02 | 0.07 | 0.95 | 0.97 | 0.85 | -0.06 | -0.02 | -0.01 | 1.225 | 0.378 | 53.96 | 3.9 |
| 14.2 | 1.41 | 1.30 | 1.46 | 0.01 | -0.03 | 0.09 | 0.99 | 1.00 | 0.77 | -0.05 | -0.05 | 0.01 | 1.238 | 0.371 | 53.46 | 3.8 |
| 14.3 | 1.46 | 1.47 | 1.51 | 0.04 | 0.03 | 0.06 | 0.95 | 0.85 | 0.79 | -0.02 | -0.03 | 0.02 | 1.264 | 0.341 | 49.48 | 3.6 |
| 14.4 | 1.53 | 1.67 | 1.57 | 0.04 | 0.04 | 0.10 | 0.94 | 1.13 | 0.74 | -0.03 | -0.03 | -0.01 | 1.311 | 0.357 | 52.10 | 4.1 |
| 14.5 | 1.56 | 1.23 | 1.74 | 0.06 | 0.07 | 0.00 | 0.98 | 0.94 | 0.81 | -0.03 | -0.03 | 0.02 | 1.278 | 0.355 | 52.16 | 4.0 |
| 14.6 | 1.48 | 1.34 | 1.74 | 0.00 | 0.08 | 0.03 | 1.32 | 1.17 | 0.89 | 0.07 | 0.03 | 0.05 | 1.307 | 0.431 | 63.82 | 5.2 |
| 14.7 | 1.46 | 1.39 | 1.72 | 0.00 | 0.09 | 0.02 | 1.04 | 1.05 | 1.13 | 0.02 | -0.06 | 0.07 | 1.301 | 0.413 | 61.49 | 4.8 |
| 14.8 | 1.37 | 1.37 | 1.58 | -0.01 | 0.08 | -0.05 | 1.00 | 1.02 | 1.11 | -0.02 | 0.06 | 0.14 | 1.269 | 0.410 | 61.45 | 4.5 |
| 14.9 | 1.42 | 1.39 | 1.46 | -0.01 | 0.05 | -0.09 | 0.85 | 0.85 | 0.92 | -0.03 | 0.04 | 0.00 | 1.243 | 0.351 | 53.06 | 3.6 |
| 15.0 | 1.49 | 1.39 | 1.53 | 0.05 | 0.04 | -0.03 | 0.87 | 0.89 | 0.89 | -0.05 | 0.01 | -0.02 | 1.262 | 0.350 | 53.26 | 3.7 |
| 15.1 | 1.53 | 1.44 | 1.58 | 0.02 | 0.01 | -0.04 | 0.93 | 1.02 | 1.03 | 0.01 | 0.02 | 0.01 | 1.291 | 0.384 | 58.80 | 4.3 |
| 15.2 | 1.68 | 1.45 | 1.61 | 0.06 | 0.05 | -0.05 | 0.96 | 0.98 | 1.00 | -0.02 | -0.02 | 0.02 | 1.312 | 0.375 | 57.79 | 4.4 |
| 15.3 | 1.71 | 1.40 | 1.59 | 0.05 | 0.08 | -0.10 | 1.11 | 0.92 | 1.02 | 0.02 | 0.00 | -0.07 | 1.310 | 0.389 | 60.26 | 4.5 |
| 15.4 | 1.58 | 1.41 | 1.64 | 0.01 | 0.10 | -0.03 | 1.09 | 0.85 | 0.95 | 0.05 | 0.03 | -0.11 | 1.297 | 0.372 | 58.03 | 4.2 |
| 15.5 | 1.67 | 1.52 | 1.59 | -0.02 | 0.09 | 0.01 | 1.22 | 0.92 | 1.06 | -0.02 | 0.07 | 0.00 | 1.325 | 0.403 | 63.27 | 4.8 |
| 15.6 | 1.55 | 1.59 | 1.58 | 0.04 | 0.07 | -0.06 | 1.43 | 0.97 | 1.21 | -0.03 | 0.13 | -0.01 | 1.332 | 0.450 | 71.22 | 5.6 |
| 15.7 | 1.58 | 1.60 | 1.55 | 0.00 | 0.01 | -0.03 | 1.35 | 1.13 | 1.25 | 0.01 | 0.03 | -0.08 | 1.338 | 0.466 | 74.13 | 5.8 |
| 15.8 | 1.43 | 1.57 | 1.56 | 0.07 | 0.01 | -0.01 | 1.22 | 1.12 | 1.14 | -0.01 | 0.12 | -0.09 | 1.310 | 0.443 | 70.93 | 5.3 |
| 15.9 | 1.38 | 1.49 | 1.50 | 0.05 | 0.02 | 0.01 | 1.26 | 1.03 | 1.08 | 0.04 | 0.08 | -0.08 | 1.284 | 0.437 | 70.41 | 5.0 |
| 16.0 | 1.37 | 1.50 | 1.43 | 0.05 | 0.03 | 0.04 | 1.29 | 1.16 | 1.21 | -0.01 | 0.09 | -0.07 | 1.287 | 0.474 | 76.83 | 5.6 |
| 16.1 | 1.39 | 1.54 | 1.43 | 0.03 | -0.01 | 0.08 | 1.34 | 1.28 | 1.21 | 0.01 | 0.08 | -0.05 | 1.301 | 0.490 | 79.99 | 6.0 |
| 16.2 | 1.25 | 1.42 | 1.39 | 0.07 | -0.02 | 0.03 | 1.37 | 1.30 | 1.24 | 0.08 | 0.09 | 0.04 | 1.271 | 0.513 | 84.16 | 6.2 |
| 16.3 | 1.30 | 1.48 | 1.25 | 0.04 | -0.03 | -0.02 | 1.36 | 1.29 | 1.14 | 0.09 | 0.06 | 0.02 | 1.262 | 0.501 | 82.73 | 6.0 |
| 16.4 | 1.10 | 1.37 | 1.38 | -0.07 | 0.00 | -0.02 | 1.25 | 1.37 | 1.14 | 0.05 | 0.08 | -0.05 | 1.241 | 0.505 | 83.92 | 6.0 |
| 16.5 | 1.23 | 1.23 | 1.27 | 0.01 | -0.03 | 0.02 | 1.28 | 1.32 | 1.08 | 0.02 | 0.07 | -0.05 | 1.223 | 0.502 | 83.95 | 5.8 |
| 16.6 | 1.09 | 1.27 | 1.46 | -0.06 | -0.03 | 0.04 | 1.30 | 1.28 | 1.14 | 0.04 | 0.03 | -0.06 | 1.234 | 0.502 | 84.43 | 6.0 |
| 16.7 | 1.00 | 1.17 | 1.21 | -0.03 | 0.01 | 0.02 | 1.19 | 1.28 | 1.18 | 0.01 | 0.06 | 0.03 | 1.180 | 0.516 | 87.36 | 6.0 |
| 16.8 | 1.00 | 1.06 | 1.35 | -0.02 | -0.02 | 0.02 | 1.17 | 1.30 | 1.24 | -0.03 | 0.08 | -0.05 | 1.187 | 0.521 | 88.80 | 6.2 |
| 16.9 | 1.12 | 1.08 | 1.29 | 0.01 | -0.04 | 0.03 | 1.15 | 1.19 | 1.18 | -0.01 | 0.15 | -0.04 | 1.187 | 0.494 | 84.64 | 5.6 |
| 17.0 | 1.08 | 1.09 | 1.23 | -0.05 | -0.08 | 0.02 | 1.13 | 1.16 | 1.17 | -0.03 | 0.10 | 0.03 | 1.172 | 0.491 | 84.67 | 5.5 |
| 17.1 | 1.12 | 1.08 | 1.29 | 0.00 | -0.08 | 0.03 | 1.18 | 1.08 | 1.15 | -0.07 | 0.07 | -0.02 | 1.182 | 0.482 | 83.53 | 5.4 |
| 17.2 | 1.00 | 1.16 | 1.19 | 0.10 | -0.14 | -0.01 | 1.12 | 1.10 | 1.24 | -0.01 | 0.08 | -0.01 | 1.167 | 0.495 | 86.27 | 5.6 |
| 17.3 | 1.08 | 1.10 | 1.15 | 0.01 | -0.16 | 0.03 | 1.15 | 1.13 | 1.22 | -0.01 | 0.05 | -0.07 | 1.165 | 0.499 | 87.57 | 5.7 |
| 17.4 | 1.00 | 1.21 | 1.21 | 0.07 | -0.16 | 0.07 | 1.14 | 1.09 | 1.22 | -0.02 | -0.03 | 0.01 | 1.175 | 0.490 | 86.41 | 5.6 |
| 17.5 | 1.02 | 1.07 | 1.02 | 0.07 | -0.14 | 0.00 | 1.12 | 1.24 | 1.26 | 0.07 | -0.03 | -0.05 | 1.147 | 0.527 | 93.54 | 6.2 |
| 17.6 | 1.02 | 1.05 | 1.05 | -0.02 | -0.11 | 0.13 | 1.08 | 1.23 | 1.13 | 0.05 | -0.02 | -0.06 | 1.137 | 0.503 | 89.81 | 5.7 |
| 17.7 | 0.92 | 0.98 | 0.97 | 0.02 | -0.12 | 0.08 | 1.10 | 1.23 | 1.13 | 0.00 | -0.10 | 0.07 | 1.110 | 0.521 | 93.41 | 6.1 |
| 18.0 | 0.87 | 0.82 | 0.95 | -0.02 | -0.05 | 0.02 | 0.94 | 1.04 | 1.03 | 0.03 | -0.06 | -0.02 | 1.053 | 0.476 | 86.91 | 5.2 |
| 18.5 | 1.02 | 0.92 | 0.96 | -0.01 | 0.00 | -0.03 | 0.83 | 0.83 | 0.78 | 0.02 | -0.05 | 0.00 | 1.056 | 0.386 | 72.44 | 3.5 |
| 19.0 | 0.97 | 0.95 | 1.08 | -0.03 | 0.01 | 0.00 | 0.79 | 0.84 | 0.85 | 0.01 | -0.04 | -0.04 | 1.071 | 0.386 | 74.30 | 3.5 |
| 19.5 | 1.04 | 0.95 | 0.99 | -0.03 | 0.08 | 0.06 | 0.78 | 0.69 | 0.80 | -0.01 | -0.02 | -0.01 | 1.058 | 0.358 | 70.72 | 3.1 |
| 20.0 | 1.10 | 1.10 | 1.04 | -0.02 | 0.03 | 0.06 | 0.76 | 0.70 | 0.76 | -0.03 | 0.05 | 0.02 | 1.093 | 0.338 | 68.45 | 2.7 |
| 20.5 | 1.13 | 1.12 | 1.12 | 0.04 | 0.01 | 0.02 | 0.73 | 0.73 | 0.78 | 0.01 | 0.04 | 0.03 | 1.112 | 0.337 | 70.03 | 2.8 |
| 21.0 | 1.14 | 1.12 | 1.12 | 0.02 | 0.02 | 0.02 | 0.81 | 0.75 | 0.81 | 0.00 | 0.02 | 0.03 | 1.118 | 0.352 | 74.91 | 3.0 |
| 21.5 | 1.13 | 1.18 | 1.20 | 0.00 | -0.01 | -0.03 | 0.88 | 0.80 | 0.85 | 0.03 | 0.03 | 0.02 | 1.144 | 0.368 | 80.24 | 3.3 |
| 22.0 | 1.03 | 1.19 | 1.12 | 0.01 | -0.05 | 0.01 | 0.90 | 0.90 | 0.99 | -0.01 | -0.04 | -0.06 | 1.132 | 0.411 | 91.75 | 4.0 |
| 22.5 | 1.09 | 1.10 | 1.04 | 0.02 | -0.04 | 0.06 | 0.97 | 1.00 | 0.96 | -0.03 | -0.03 | -0.01 | 1.126 | 0.434 | 98.90 | 4.4 |
| 23.0 | 0.95 | 1.05 | 0.95 | 0.00 | -0.02 | -0.01 | 0.99 | 0.98 | 0.97 | -0.01 | -0.01 | -0.02 | 1.089 | 0.450 | 104.80 | 4.6 |
| 23.5 | 0.80 | 0.87 | 0.82 | 0.05 | 0.02 | 0.00 | 1.02 | 0.97 | 0.94 | 0.03 | -0.01 | 0.01 | 1.030 | 0.476 | 113.35 | 5.2 |
| 24.0 | 0.79 | 0.84 | 0.78 | -0.03 | -0.03 | 0.00 | 0.93 | 1.00 | 0.92 | 0.01 | 0.02 | 0.04 | 1.011 | 0.468 | 113.93 | 5.2 |
| 24.5 | 0.76 | 0.80 | 0.77 | -0.02 | -0.01 | -0.01 | 0.93 | 1.01 | 0.90 | -0.01 | 0.01 | 0.01 | 1.000 | 0.472 | 117.22 | 5.3 |
| 25.0 | 0.71 | 0.66 | 0.75 | 0.00 | 0.03 | 0.04 | 0.87 | 0.89 | 0.85 | 0.00 | -0.01 | -0.02 | 0.956 | 0.454 | 114.98 | 5.2 |

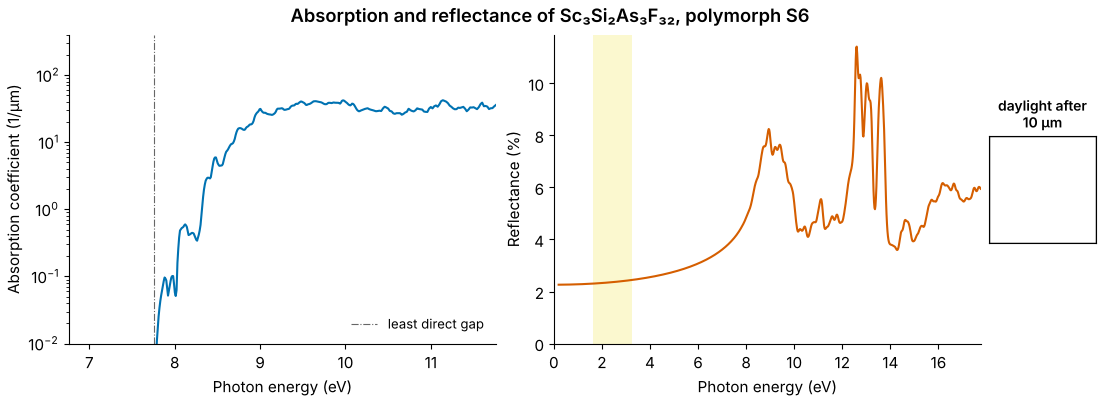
The absorption coefficient of the mean permittivity (left), and the reflectance face on as a mean over polarisations, smoothed by 0.05 eV (middle), moved up by 1.77 eV to HSE06's gap. Yellow marks the visible range. The square is the colour of daylight after 10 µm of the crystal, with no loss to reflection.

Daylight that has passed 10 µm of the crystal has the CIELAB coordinates L* 100, a* 0, b* 0, which is colourless. With no shift it has L* 100, a* 0, b* 0, which is colourless. Daylight and the eye are the CIE's standards, D65 and the observer of 1931.

These are the most prominent peaks of the mean ε₂ between bands below 18 eV, after smoothing by 0.1 eV. The shares are those of the transitions within 0.25 eV of each, by the shells on which they start and end.

| Energy (eV) | ε₂ | Largest shares |
| --- | --- | --- |
| 9.52 | 1.23 | F p → Sc d 64%, F p → F p 19% and F p → As s 10% |
| 11.12 | 0.93 | F p → Sc d 73% and F p → F p 14% |
| 12.68 | 1.77 | F p → Sc d 47% and F p → F p 19% |
| 13.58 | 1.54 | F p → Sc d 30%, F p → F p 26% and F p → F s 10% |
| 16.22 | 1.28 | F p → F p 35%, F p → As p 32% and F p → F s 10% |

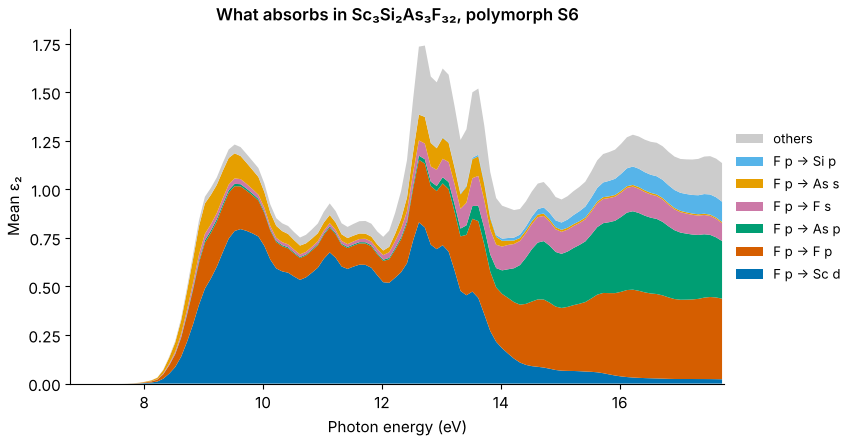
The mean ε₂, moved up by 1.77 eV to HSE06's gap, smoothed by 0.1 eV and split by the shells on which its transitions start and end. The shares are those at the coarser mesh's points, by the states' weights in the atoms' spheres.

#### Energy loss and films

A fast electron loses energy in proportion to −Im(1/ε), which peaks at a plasmon, where ε₁ passes through zero. A peak at which ε₁ stays far from zero comes from transitions between bands, and the main plasmon can lie above the range shown. Local fields, which are left out, move such peaks, and transitions above 30 eV count here only by their static part. The curve is highest near the end of its range, and isn't reliable there, since local fields can damp such a rise strongly and the calculated bands are running out.

A free-standing film of thickness d passes the share |(1 − r²) e^(iδ) / (1 − r² e^(2iδ))|² of the light, with r = (√ε − 1)/(√ε + 1) and δ = 2π √ε d/λ. The table gives it in %, for the mean permittivity.

| Wavelength (nm) | 50 nm | 200 nm | 1000 nm |
| --- | --- | --- | --- |
| 193 | 93.3 | 100.0 | 99.4 |
| 248 | 89.9 | 94.3 | 93.6 |
| 355 | 91.6 | 90.8 | 94.7 |
| 405 | 92.8 | 92.5 | 95.4 |
| 486 | 94.4 | 98.6 | 92.0 |
| 589 | 95.9 | 99.5 | 92.2 |
| 656 | 96.6 | 97.5 | 98.2 |
| 1064 | 98.6 | 91.3 | 91.5 |
| 1550 | 99.3 | 93.0 | 95.4 |
| 2500 | 99.7 | 96.4 | 99.4 |

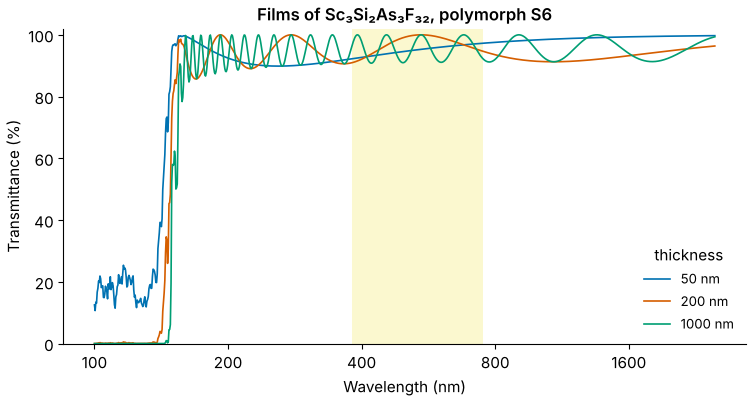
The transmittance of free-standing films of fine grains, with their interference fringes, moved up by 1.77 eV to HSE06's gap. Yellow marks the visible range.

#### Refractive index

Under the gap the principal indices are the roots of the tensor's eigenvalues, and the birefringence is the greatest less the least. The lattice's part, which lowers the index in the infrared, is left out.

| Wavelength (nm) | Least | Middle | Greatest | Mean | Birefringence |
| --- | --- | --- | --- | --- | --- |
| 193 | 1.429 | 1.439 | 1.455 | 1.441 | 0.026 |
| 248 | 1.389 | 1.397 | 1.409 | 1.398 | 0.021 |
| 355 | 1.365 | 1.372 | 1.383 | 1.373 | 0.018 |
| 405 | 1.360 | 1.368 | 1.378 | 1.369 | 0.018 |
| 486 | 1.356 | 1.363 | 1.373 | 1.364 | 0.017 |
| 589 | 1.353 | 1.360 | 1.369 | 1.361 | 0.017 |
| 656 | 1.351 | 1.358 | 1.368 | 1.359 | 0.017 |
| 1064 | 1.348 | 1.355 | 1.365 | 1.356 | 0.016 |
| 1550 | 1.347 | 1.354 | 1.363 | 1.355 | 0.016 |
| 2500 | 1.347 | 1.354 | 1.363 | 1.354 | 0.016 |
| 5000 | 1.346 | 1.353 | 1.363 | 1.354 | 0.016 |

The Abbe number is (n₅₈₉ − 1)/(n₄₈₆ − n₆₅₆) = 0.3607/0.00459 = 79. Infrared phonons and excitons, which are missing, would both lower it.

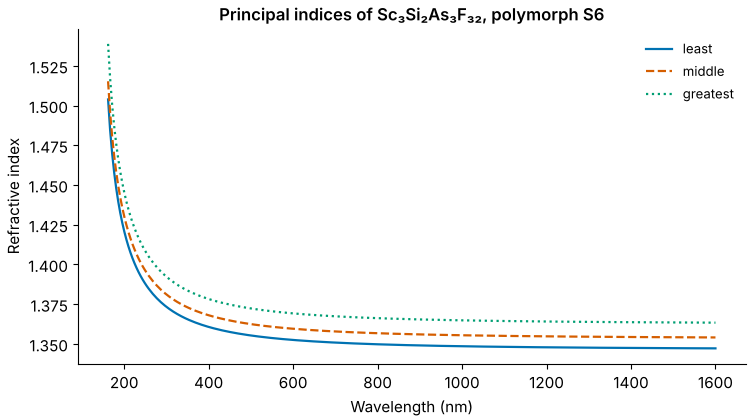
The three principal refractive indices where the crystal doesn't absorb by direct transitions, moved up by 1.77 eV to HSE06's gap. The lattice's part is left out.

Up to 5.82 eV the mean permittivity fits Sellmeier's form n² = 1.3464 + 0.4871 λ²/(λ² − 0.01232), with λ in µm, and misses by 9.4e-05 as a root mean square. From it come the group index, n − λ dn/dλ, and the dispersion of the group velocity, λ³/(2πc²) d²n/dλ². The lattice's part, which turns the dispersion negative in the infrared, is left out.

| Wavelength (nm) | Index | Group index | Dispersion (fs²/mm) |
| --- | --- | --- | --- |
| 248 | 1.398 | 1.507 | 188 |
| 355 | 1.373 | 1.416 | 91 |
| 405 | 1.369 | 1.400 | 74 |
| 486 | 1.364 | 1.385 | 57 |
| 589 | 1.361 | 1.374 | 45 |
| 656 | 1.359 | 1.370 | 39 |
| 1064 | 1.356 | 1.360 | 23 |
| 1550 | 1.355 | 1.357 | 15 |
| 2500 | 1.354 | 1.355 | 9 |

#### Excitons

The gap is indirect, so this is the exciton between the two band edges, and not the one that light makes directly. The band structure's run gave the edges' curvatures along x, y and z, as inverse masses in units of the free electron's: 0.105, 0.105, 0.010 for holes and 0.283, 0.420, 0.262 for electrons. Their means are 0.073 and 0.322, so the reduced mass is μ = 1/(0.073 + 0.322) = 2.532. With the electronic permittivity ε = 1.83, the hydrogen model binds an exciton by 13.606 eV × μ/ε² = 10248 meV, at a radius of 0.529 Å × ε/μ = 0.4 Å. That radius is under 8 Å, the least at which the model is trusted here, so the number only says that the exciton is tightly bound.

#### Error bars

Each value was found again from the coarser mesh's spectrum, and with the gap raised by its own error bar. Its error bar is the root of the sum of the two changes' squares. That covers the sampling of the Brillouin zone alone. The last column has each value with r²SCAN+rVV10's own gap, and so shows how much it hangs on the functional. Neither covers excitons, local fields or the lattice's motion.

|  | Finer mesh | Coarser mesh | Gap raised by its error bar | ± | With no shift |
| --- | --- | --- | --- | --- | --- |
| Mean electronic permittivity after the shift | 1.833 | 1.860 | 1.833 | 0.026 | 1.941 |
| Least principal permittivity | 1.813 | 1.840 | 1.813 | 0.027 | 1.916 |
| Greatest principal permittivity | 1.856 | 1.881 | 1.856 | 0.025 | 1.969 |
| Mean index at 589 nm | 1.3607 | 1.3706 | 1.3607 | 0.0099 | 1.4040 |
| Birefringence at 589 nm without local fields | 0.0167 | 0.0157 | 0.0167 | 0.0011 | 0.0202 |
| Abbe number | 78.6 | 77.9 | 78.6 | 0.6 | 53.6 |
| Energy at which absorption first reaches 1 per µm (eV) | 8.321 | 8.300 | 8.321 | 0.021 | 6.556 |
| Absorption 0.5 eV above the least direct gap (1/µm) | 0.34 | 0.24 | 0.34 | 0.10 | 0.26 |
| Absorption 1 eV above the least direct gap (1/µm) | 16.27 | 16.19 | 16.27 | 0.07 | 12.88 |
| Reflectance at 589 nm (%) | 2.33 | 2.44 | 2.33 | 0.11 | 2.82 |

The error bar of HSE06's gaps is the 0.0000 eV between its two meshes, and covers the mesh alone.

#### Limits

The shift rests on HSE06. Another hybrid can give another gap, which the error bars don't cover.

The exciton's radius is too small for the hydrogen model, so its binding is only a rough size.

Local fields differ between the axes, so they can change the birefringence by far more than its error bar here. A self-consistent response to a field includes them, and this spectrum doesn't.

HSE06's gap may not have fully settled, since a run with more cycles gives a slightly different one. The error bars don't cover that.



Further known sources of error: the limited number of empty bands; the electrons' incomplete convergence.

## Carrier masses of Sc3Si2As3F32 (S6)

The bands are VASP's, in r²SCAN, with a Hubbard U where the polymorph has one.

The values are those of state S6, which stands for the polymorph.

### The bands

The cell, in Å, is the one relaxed in r²SCAN+rVV10, with 40 atoms. Tensors below are in its Cartesian frame, directions in square brackets are the nearest short multiples of its vectors, within 8°, and k-points are fractions of its reciprocal vectors.

```
    7.3700     0.0064    -0.0071
    1.7231     7.3108     0.0070
    2.2277     2.6263    10.7825
```

The density was found in r²SCAN without spin–orbit coupling, in VASP, with plane waves to 500 eV on a 4×4×3 mesh. rVV10, which serves the forces, is left out.

VASP printed these iterations, with the energy, its change and the residuals:

```
       N       E                     dE             d eps       ncg     rms          rms(c)
DAV:   1    -0.327026932091E+03   -0.32703E+03   -0.73647E+00 16136   0.173E+01    0.412E+00
DAV:   2    -0.326815383004E+03    0.21155E+00   -0.83199E-01 17632   0.722E+00    0.257E+00
DAV:   3    -0.326814538861E+03    0.84414E-03   -0.14514E-01 17872   0.224E+00    0.135E+00
DAV:   4    -0.326815201516E+03   -0.66265E-03   -0.32691E-02 17648   0.150E+00    0.366E-01
DAV:   5    -0.326813043402E+03    0.21581E-02   -0.95697E-03 18528   0.748E-01    0.111E-01
DAV:   6    -0.326813364556E+03   -0.32115E-03   -0.20877E-03 17176   0.312E-01    0.782E-02
DAV:   7    -0.326813257251E+03    0.10730E-03   -0.11616E-04  8184   0.138E-01    0.395E-02
DAV:   8    -0.326813417556E+03   -0.16031E-03   -0.22783E-04  9392   0.123E-01    0.209E-02
DAV:   9    -0.326813453690E+03   -0.36133E-04   -0.15250E-04  8080   0.117E-01    0.103E-02
DAV:  10    -0.326813445804E+03    0.78855E-05   -0.34863E-05  6752   0.542E-02
   1 F= -.32681345E+03 E0= -.32681345E+03  d E =-.889731E-53
```

Transport needs the bands' slopes within a few kT of each edge, which a uniform mesh smooths over where a valley is narrow. So the levels were found on a 6×6×4 mesh. No band bends sharply enough near an edge to need a finer spacing there. The mesh has 76 distinct k-points. 30 valence and 10 conduction bands come within 1.2 eV of the edges, and BoltzTraP2 fitted each by a Fourier series that reaches 80 Å in real space. The density, the levels and the fit took 2938 s on 16 CPUs (AMD EPYC).

These are the levels in eV that VASP returned at those k-points, beginning with the nearest to either edge. V1 is the highest valence level and C1 the lowest conduction level.

| k | V3 | V2 | V1 | C1 | C2 | C3 |
| --- | --- | --- | --- | --- | --- | --- |
| (0, 0, 0.5) | −3.4482 | −3.3155 | −3.1907 | 2.8363 | 3.1342 | 3.2897 |
| (0, 0, 0) | −3.4472 | −3.3145 | −3.1922 | 2.8071 | 3.0576 | 3.3322 |
| (0, 0, 0.25) | −3.4479 | −3.3150 | −3.1914 | 2.8226 | 3.0878 | 3.3201 |
| (0.167, 0.167, −0.25) | −3.4364 | −3.3162 | −3.1962 | 2.8486 | 3.1262 | 3.2873 |
| (0.167, 0.167, 0.5) | −3.4354 | −3.3154 | −3.1963 | 2.8465 | 3.1413 | 3.2945 |
| (0.167, 0.167, 0) | −3.4347 | −3.3158 | −3.1973 | 2.8350 | 3.0810 | 3.3159 |
| (0.167, 0.167, 0.25) | −3.4340 | −3.3151 | −3.1975 | 2.8332 | 3.0928 | 3.3270 |
| (0, 0.167, 0.5) | −3.4480 | −3.3152 | −3.1984 | 2.8562 | 3.1267 | 3.2852 |
| (0, 0.167, −0.25) | −3.4470 | −3.3168 | −3.1985 | 2.8521 | 3.0993 | 3.2869 |
| (0, 0.167, 0) | −3.4458 | −3.3157 | −3.1991 | 2.8374 | 3.0594 | 3.3188 |
| (0, 0.167, 0.25) | −3.4467 | −3.3140 | −3.1991 | 2.8424 | 3.0779 | 3.3269 |
| (0.167, 0, 0.5) | −3.4336 | −3.3168 | −3.2008 | 2.8494 | 3.1481 | 3.2958 |
| (0.167, 0, 0.25) | −3.4317 | −3.3163 | −3.2011 | 2.8358 | 3.1017 | 3.3178 |
| (0.167, 0, −0.25) | −3.4329 | −3.3158 | −3.2012 | 2.8449 | 3.1133 | 3.3107 |
| (0.167, 0, 0) | −3.4308 | −3.3152 | −3.2015 | 2.8303 | 3.0786 | 3.3202 |
| (0.167, 0.333, −0.25) | −3.4357 | −3.3157 | −3.2051 | 2.8822 | 3.1369 | 3.2708 |
| (0.167, 0.333, 0) | −3.4355 | −3.3171 | −3.2057 | 2.8782 | 3.0936 | 3.2908 |
| (0.167, 0.333, 0.5) | −3.4357 | −3.3146 | −3.2057 | 2.8775 | 3.1392 | 3.2741 |
| (0.333, 0.333, −0.25) | −3.4201 | −3.3158 | −3.2063 | 2.8782 | 3.1824 | 3.2760 |
| (0.167, 0.333, 0.25) | −3.4353 | −3.3159 | −3.2064 | 2.8730 | 3.0973 | 3.2929 |
| (0.333, 0.333, 0) | −3.4199 | −3.3166 | −3.2071 | 2.8765 | 3.1510 | 3.2885 |
| (0.333, 0.333, 0.5) | −3.4199 | −3.3169 | −3.2076 | 2.8741 | 3.1694 | 3.2869 |
| (0.333, 0.333, 0.25) | −3.4193 | −3.3174 | −3.2081 | 2.8723 | 3.1423 | 3.2958 |
| (0.333, 0.167, −0.25) | −3.4195 | −3.3174 | −3.2105 | 2.8658 | 3.1728 | 3.2946 |
| (0.333, 0.167, 0.5) | −3.4183 | −3.3175 | −3.2107 | 2.8625 | 3.1682 | 3.3098 |
| (0.333, 0.167, 0) | −3.4183 | −3.3171 | −3.2112 | 2.8601 | 3.1374 | 3.3098 |
| (0.5, 0.5, 0) | −3.4132 | −3.3156 | −3.2113 | 2.8949 | 3.1983 | 3.2725 |
| (0.333, 0.167, 0.25) | −3.4171 | −3.3174 | −3.2115 | 2.8567 | 3.1356 | 3.3211 |
| (0.5, 0.5, 0.25) | −3.4134 | −3.3172 | −3.2120 | 2.8939 | 3.1959 | 3.2711 |
| (0.5, 0.5, 0.5) | −3.4137 | −3.3188 | −3.2130 | 2.8928 | 3.1935 | 3.2702 |
| (0.333, 0.5, 0) | −3.4184 | −3.3164 | −3.2141 | 2.8996 | 3.1606 | 3.2790 |
| (0.333, 0.5, −0.25) | −3.4183 | −3.3156 | −3.2143 | 2.8985 | 3.1832 | 3.2699 |
| (0, 0.333, 0.5) | −3.4464 | −3.3144 | −3.2144 | 2.8977 | 3.1232 | 3.2686 |
| (0, 0.333, −0.25) | −3.4471 | −3.3174 | −3.2146 | 2.8989 | 3.1073 | 3.2727 |
| (0, 0.333, 0.25) | −3.4449 | −3.3149 | −3.2147 | 2.8931 | 3.0847 | 3.2918 |
| (0, 0.333, 0) | −3.4452 | −3.3181 | −3.2149 | 2.8942 | 3.0715 | 3.2941 |
| (0.333, 0.5, 0.25) | −3.4193 | −3.3184 | −3.2150 | 2.8983 | 3.1537 | 3.2762 |
| (0.167, −0.167, 0.5) | −3.4305 | −3.3171 | −3.2153 | 2.8810 | 3.1444 | 3.2857 |
| (0.333, 0.5, 0.5) | −3.4193 | −3.3175 | −3.2153 | 2.8972 | 3.1752 | 3.2675 |
| (0.167, −0.167, 0) | −3.4281 | −3.3164 | −3.2155 | 2.8685 | 3.0853 | 3.3129 |
| (0.167, −0.167, 0.25) | −3.4306 | −3.3186 | −3.2156 | 2.8746 | 3.1126 | 3.2944 |
| (0.167, −0.167, −0.25) | −3.4283 | −3.3153 | −3.2157 | 2.8755 | 3.1086 | 3.3139 |
| (0.5, 0.333, 0) | −3.4120 | −3.3167 | −3.2169 | 2.8902 | 3.1926 | 3.2900 |
| (0.5, 0.333, −0.25) | −3.4129 | −3.3179 | −3.2169 | 2.8907 | 3.1940 | 3.2902 |
| (0.5, 0.333, 0.5) | −3.4125 | −3.3192 | −3.2177 | 2.8891 | 3.1890 | 3.2906 |
| (0.5, 0.333, 0.25) | −3.4118 | −3.3179 | −3.2178 | 2.8886 | 3.1876 | 3.2904 |
| (0.167, 0.5, −0.25) | −3.4316 | −3.3155 | −3.2200 | 2.9108 | 3.1356 | 3.2739 |
| (0.167, 0.5, 0) | −3.4327 | −3.3183 | −3.2201 | 2.9117 | 3.1059 | 3.2843 |
| (0.167, 0.5, 0.5) | −3.4326 | −3.3152 | −3.2202 | 2.9101 | 3.1421 | 3.2619 |
| (0.167, 0.5, 0.25) | −3.4339 | −3.3183 | −3.2206 | 2.9108 | 3.1105 | 3.2743 |
| (0.333, 0, 0.5) | −3.4166 | −3.3190 | −3.2223 | 2.8758 | 3.1777 | 3.3008 |
| (0.333, 0, 0.25) | −3.4153 | −3.3186 | −3.2226 | 2.8700 | 3.1451 | 3.3001 |
| (0.333, 0, −0.25) | −3.4165 | −3.3181 | −3.2226 | 2.8764 | 3.1694 | 3.2971 |
| (0, 0.5, 0.5) | −3.4462 | −3.3142 | −3.2227 | 2.9192 | 3.1254 | 3.2575 |
| (0.333, 0, 0) | −3.4153 | −3.3174 | −3.2228 | 2.8706 | 3.1385 | 3.2988 |
| (0, 0.5, 0.25) | −3.4468 | −3.3168 | −3.2231 | 2.9194 | 3.1027 | 3.2718 |
| (0, 0.5, 0) | −3.4465 | −3.3195 | −3.2235 | 2.9196 | 3.0828 | 3.2841 |
| (0.167, −0.333, −0.25) | −3.4273 | −3.3153 | −3.2255 | 2.9073 | 3.1221 | 3.2928 |
| (0.167, −0.333, 0.25) | −3.4311 | −3.3196 | −3.2256 | 2.9089 | 3.1176 | 3.2847 |
| (0.167, −0.333, 0) | −3.4287 | −3.3181 | −3.2257 | 2.9062 | 3.1014 | 3.3001 |
| (0.167, −0.333, 0.5) | −3.4293 | −3.3168 | −3.2257 | 2.9099 | 3.1422 | 3.2739 |
| (0.333, −0.333, 0) | −3.4152 | −3.3174 | −3.2265 | 2.9040 | 3.1601 | 3.2951 |
| (0.333, −0.333, 0.25) | −3.4170 | −3.3197 | −3.2267 | 2.9051 | 3.1584 | 3.2911 |
| (0.333, −0.333, −0.25) | −3.4150 | −3.3168 | −3.2270 | 2.9041 | 3.1787 | 3.2843 |
| (0.333, −0.333, 0.5) | −3.4170 | −3.3194 | −3.2271 | 2.9050 | 3.1772 | 3.2801 |
| (0.5, 0.167, −0.25) | −3.4110 | −3.3192 | −3.2279 | 2.8882 | 3.1908 | 3.3077 |
| (0.5, 0.167, 0) | −3.4102 | −3.3182 | −3.2283 | 2.8870 | 3.1849 | 3.3089 |
| (0.5, 0.167, 0.5) | −3.4107 | −3.3199 | −3.2283 | 2.8875 | 3.1885 | 3.3085 |
| (0.5, 0.167, 0.25) | −3.4099 | −3.3188 | −3.2286 | 2.8863 | 3.1830 | 3.3096 |
| (0.333, −0.167, 0) | −3.4137 | −3.3177 | −3.2309 | 2.8922 | 3.1509 | 3.2989 |
| (0.333, −0.167, 0.25) | −3.4151 | −3.3198 | −3.2309 | 2.8931 | 3.1565 | 3.2981 |
| (0.333, −0.167, 0.5) | −3.4157 | −3.3198 | −3.2310 | 2.8958 | 3.1805 | 3.2913 |
| (0.333, −0.167, −0.25) | −3.4141 | −3.3177 | −3.2311 | 2.8950 | 3.1732 | 3.2932 |
| (0.5, 0, 0.5) | −3.4096 | −3.3201 | −3.2338 | 2.8894 | 3.1945 | 3.2852 |
| (0.5, 0, 0.25) | −3.4096 | −3.3195 | −3.2339 | 2.8887 | 3.1902 | 3.2857 |
| (0.5, 0, 0) | −3.4096 | −3.3187 | −3.2340 | 2.8882 | 3.1860 | 3.2860 |

BoltzTraP2 returned −3.1907 eV for the valence band's top and 2.8071 eV for the conduction band's bottom. Their difference is a gap of 5.998 eV, against 5.988 eV in the run that relaxed the cell, which had rVV10 and other settings. A semilocal gap is too narrow, and a hybrid functional widens it by mixing in exact exchange. In separate runs in our DFT code, the dielectric-dependent hybrid of r²SCAN made this state's gap 6.190 eV wider than r²SCAN did, so for transport the two sides were moved that much further apart. That matters only for carriers that heat excites across it, and leaves the masses as they are.

A series can swing between its points, so 32 further k-points beside the edges were calculated and kept out of the fit:

| k | V1 calculated | V1 fitted | C1 calculated | C1 fitted |
| --- | --- | --- | --- | --- |
| (0.005, −0.012, −0.011) | −3.1922 | −3.1923 | 2.8074 | 2.8074 |
| (−0.026, −0.009, 0.028) | −3.1922 | −3.1923 | 2.8082 | 2.8082 |
| (−0.016, 0.032, −0.071) | −3.1926 | −3.1926 | 2.8109 | 2.8111 |
| (−0.068, 0.059, 0.057) | −3.1963 | −3.1963 | 2.8198 | 2.8202 |
| (0.005, −0.012, 0.239) | −3.1914 | −3.1915 | 2.8221 | 2.8221 |
| (−0.026, −0.009, 0.278) | −3.1913 | −3.1914 | 2.8267 | 2.8267 |
| (−0.016, 0.032, 0.179) | −3.1923 | −3.1924 | 2.8173 | 2.8174 |
| (−0.068, 0.059, 0.307) | −3.1954 | −3.1957 | 2.8373 | 2.8372 |
| (0.005, −0.012, 0.489) | −3.1907 | −3.1908 | 2.8365 | 2.8365 |
| (−0.026, −0.009, −0.472) | −3.1909 | −3.1909 | 2.8361 | 2.8361 |
| (−0.016, 0.032, 0.429) | −3.1913 | −3.1914 | 2.8362 | 2.8361 |
| (−0.068, 0.059, −0.443) | −3.1951 | −3.1953 | 2.8439 | 2.8439 |
| (0.171, −0.012, −0.011) | −3.2029 | −3.2028 | 2.8334 | 2.8334 |
| (0.14, −0.009, 0.028) | −3.1994 | −3.1993 | 2.8247 | 2.8249 |
| (0.15, 0.032, −0.071) | −3.1981 | −3.1981 | 2.8271 | 2.8271 |
| (0.099, 0.059, 0.057) | −3.1939 | −3.1940 | 2.8136 | 2.8138 |
| (0.171, 0.155, −0.011) | −3.1973 | −3.1974 | 2.8341 | 2.8340 |
| (0.14, 0.158, 0.028) | −3.1962 | −3.1963 | 2.8300 | 2.8301 |
| (0.15, 0.199, −0.071) | −3.1974 | −3.1973 | 2.8447 | 2.8446 |
| (0.099, 0.226, 0.057) | −3.1994 | −3.1994 | 2.8462 | 2.8464 |
| (0.171, 0.155, 0.239) | −3.1976 | −3.1976 | 2.8317 | 2.8317 |
| (0.14, 0.158, 0.278) | −3.1962 | −3.1962 | 2.8323 | 2.8322 |
| (0.15, 0.199, 0.179) | −3.1981 | −3.1980 | 2.8364 | 2.8367 |
| (0.099, 0.226, 0.307) | −3.1993 | −3.1994 | 2.8489 | 2.8489 |
| (0.171, 0.155, 0.489) | −3.1965 | −3.1964 | 2.8451 | 2.8451 |
| (0.14, 0.158, −0.472) | −3.1951 | −3.1951 | 2.8463 | 2.8464 |
| (0.15, 0.199, 0.429) | −3.1973 | −3.1971 | 2.8469 | 2.8469 |
| (0.099, 0.226, −0.443) | −3.1984 | −3.1984 | 2.8604 | 2.8605 |
| (0.171, 0.155, −0.261) | −3.1963 | −3.1963 | 2.8477 | 2.8477 |
| (0.14, 0.158, −0.222) | −3.1951 | −3.1952 | 2.8450 | 2.8449 |
| (0.15, 0.199, −0.321) | −3.1964 | −3.1964 | 2.8545 | 2.8546 |
| (0.099, 0.226, −0.193) | −3.1985 | −3.1985 | 2.8587 | 2.8586 |

Over all the bands, weighted by how near each level is to its edge, the root mean square miss is 0.3 meV. The series doesn't overshoot the calculated edges.

### Valleys and band edges

A valley is a minimum of a band's distance from the gap. Minima with a barrier of under 15 meV between them count as one valley, which is placed at a point of symmetry if it holds one, and its depth is that of its lowest point. These lie within 0.3 eV of their edge. Copies are those that symmetry makes, less any that are joined in that way, and more copies or bands hold more carriers at the same energy.

| Carriers | k | Depth (eV) | Copies | Bands |
| --- | --- | --- | --- | --- |
| holes | (0, 0, 0.5) | 0.000 | 1 | 1 |
| holes | (0, 0.5, 0.5) | 0.123 | 1 | 1 |
| holes | (0.5, 0, 0) | 0.219 | 1 | 1 |
| holes | (0, 0.5, 0.5) | 0.261 | 1 | 1 |
| electrons | (0, 0, 0) | 0.000 | 1 | 1 |
| electrons | (0, 0, 0) | 0.250 | 1 | 1 |

The highest valence band is 0.04 eV wide among the calculated points, and the lowest conduction band 0.11 eV.

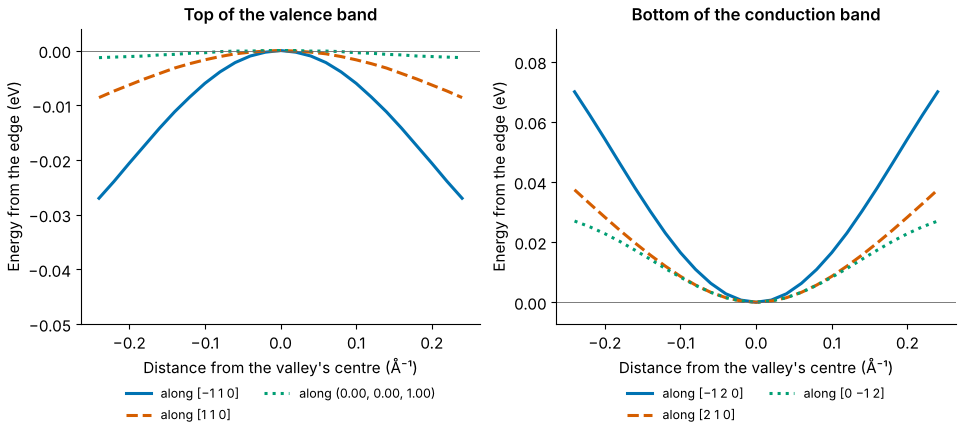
The interpolated bands of Sc3Si2As3F32 (S6) near each edge, in r²SCAN, along the three principal axes of that side's conductivity. Thick lines are the band at the edge, and thin ones any of the next three that come into view. The two panels have their own scales.

The band at the holes' edge, in eV from that edge, through k = (0, 0, 0.5):

| Distance (Å⁻¹) | Along [−1 1 0] | Along [1 1 0] | Along (0.00, 0.00, 1.00) |
| --- | --- | --- | --- |
| −0.24 | −0.0270 | −0.0086 | −0.0013 |
| −0.22 | −0.0239 | −0.0074 | −0.0012 |
| −0.20 | −0.0206 | −0.0063 | −0.0011 |
| −0.18 | −0.0174 | −0.0052 | −0.0010 |
| −0.16 | −0.0142 | −0.0042 | −0.0008 |
| −0.14 | −0.0112 | −0.0032 | −0.0007 |
| −0.12 | −0.0085 | −0.0024 | −0.0005 |
| −0.10 | −0.0060 | −0.0017 | −0.0004 |
| −0.08 | −0.0039 | −0.0011 | −0.0002 |
| −0.06 | −0.0022 | −0.0006 | −0.0001 |
| −0.04 | −0.0010 | −0.0003 | −0.0001 |
| −0.02 | −0.0003 | −0.0001 | 0.0000 |
| 0.00 | 0.0000 | 0.0000 | 0.0000 |
| 0.02 | −0.0003 | −0.0001 | 0.0000 |
| 0.04 | −0.0010 | −0.0003 | −0.0001 |
| 0.06 | −0.0022 | −0.0006 | −0.0001 |
| 0.08 | −0.0039 | −0.0011 | −0.0002 |
| 0.10 | −0.0060 | −0.0017 | −0.0004 |
| 0.12 | −0.0085 | −0.0024 | −0.0005 |
| 0.14 | −0.0112 | −0.0032 | −0.0007 |
| 0.16 | −0.0142 | −0.0042 | −0.0008 |
| 0.18 | −0.0174 | −0.0052 | −0.0010 |
| 0.20 | −0.0206 | −0.0063 | −0.0011 |
| 0.22 | −0.0239 | −0.0074 | −0.0012 |
| 0.24 | −0.0270 | −0.0086 | −0.0013 |

Its rise is its mean move away from the gap at ±0.04 Å⁻¹, and a parabola has m/mₑ = 3.81 eV Å² × k² over that rise. These masses are the fitted series' at this one point, and the next section's average over all the warm carriers.

| Along | Rise (meV) | Mass (mₑ) |
| --- | --- | --- |
| [−1 1 0] | 1.00 | 6.1 |
| [1 1 0] | 0.30 | 20 |
| (0.00, 0.00, 1.00) | 0.10 | flat |

The band at the electrons' edge, in eV from that edge, through k = (0, 0, 0):

| Distance (Å⁻¹) | Along [−1 2 0] | Along [2 1 0] | Along [0 −1 2] |
| --- | --- | --- | --- |
| −0.24 | 0.0700 | 0.0374 | 0.0270 |
| −0.22 | 0.0623 | 0.0328 | 0.0251 |
| −0.20 | 0.0543 | 0.0283 | 0.0228 |
| −0.18 | 0.0461 | 0.0239 | 0.0202 |
| −0.16 | 0.0380 | 0.0197 | 0.0173 |
| −0.14 | 0.0303 | 0.0157 | 0.0143 |
| −0.12 | 0.0230 | 0.0120 | 0.0112 |
| −0.10 | 0.0165 | 0.0086 | 0.0083 |
| −0.08 | 0.0109 | 0.0057 | 0.0056 |
| −0.06 | 0.0063 | 0.0033 | 0.0033 |
| −0.04 | 0.0028 | 0.0015 | 0.0015 |
| −0.02 | 0.0007 | 0.0004 | 0.0004 |
| 0.00 | 0.0000 | 0.0000 | 0.0000 |
| 0.02 | 0.0007 | 0.0004 | 0.0004 |
| 0.04 | 0.0028 | 0.0015 | 0.0015 |
| 0.06 | 0.0063 | 0.0033 | 0.0033 |
| 0.08 | 0.0109 | 0.0057 | 0.0056 |
| 0.10 | 0.0165 | 0.0086 | 0.0083 |
| 0.12 | 0.0230 | 0.0120 | 0.0112 |
| 0.14 | 0.0303 | 0.0157 | 0.0143 |
| 0.16 | 0.0380 | 0.0197 | 0.0173 |
| 0.18 | 0.0461 | 0.0239 | 0.0202 |
| 0.20 | 0.0543 | 0.0283 | 0.0228 |
| 0.22 | 0.0623 | 0.0328 | 0.0251 |
| 0.24 | 0.0700 | 0.0374 | 0.0270 |

Its rises and masses are found in the same way.

| Along | Rise (meV) | Mass (mₑ) |
| --- | --- | --- |
| [−1 2 0] | 2.80 | 2.2 |
| [2 1 0] | 1.50 | 4.1 |
| [0 −1 2] | 1.50 | 4.1 |

### Effective masses

The mass that counts for conduction averages over every valley and band that the carriers occupy. With one time τ between collisions, σ = ne²τ/m, so the calculated σ/τ and n give the tensor 1/m without any knowledge of τ.

For holes at 300 K, BoltzTraP2 returned these densities and conductivities, with σ/τ in 10¹⁶ S/(m s):

| Fermi level into the band (eV) | Holes per cm³ | xx | xy | xz | yy | yz | zz |
| --- | --- | --- | --- | --- | --- | --- | --- |
| −0.300 | 1.38×10¹⁶ | 0.0009 | −0.0007 | 0.0000 | 0.0009 | 0.0000 | 0.0000 |
| −0.280 | 2.99×10¹⁶ | 0.0019 | −0.0014 | 0.0000 | 0.0021 | 0.0000 | 0.0000 |
| −0.260 | 6.48×10¹⁶ | 0.0042 | −0.0031 | 0.0000 | 0.0045 | 0.0000 | 0.0000 |
| −0.240 | 1.41×10¹⁷ | 0.0090 | −0.0068 | 0.0000 | 0.0097 | 0.0000 | 0.0000 |
| −0.220 | 3.05×10¹⁷ | 0.0196 | −0.0147 | 0.0000 | 0.0209 | 0.0000 | 0.0001 |
| −0.200 | 6.60×10¹⁷ | 0.0425 | −0.0318 | −0.0001 | 0.0453 | 0.0000 | 0.0002 |
| −0.180 | 1.43×10¹⁸ | 0.0920 | −0.0689 | −0.0002 | 0.0982 | 0.0001 | 0.0004 |
| −0.160 | 3.10×10¹⁸ | 0.1992 | −0.1492 | −0.0005 | 0.2127 | 0.0002 | 0.0009 |
| −0.140 | 6.71×10¹⁸ | 0.4307 | −0.3227 | −0.0011 | 0.4601 | 0.0005 | 0.0020 |
| −0.120 | 1.45×10¹⁹ | 0.9289 | −0.6961 | −0.0023 | 0.9922 | 0.0010 | 0.0042 |
| −0.100 | 3.13×10¹⁹ | 1.9914 | −1.4933 | −0.0050 | 2.1275 | 0.0021 | 0.0091 |
| −0.080 | 6.70×10¹⁹ | 4.2161 | −3.1653 | −0.0106 | 4.5053 | 0.0045 | 0.0192 |

Between those rows, the 1.0×10¹⁷ holes per cm³ of a net doping of 10¹⁷ have this σ/τ, in the same unit:

```
    0.006432    -0.004818    -0.000016
   -0.004818     0.006869     0.000007
   -0.000016     0.000007     0.000029
```

Dividing by ne²/mₑ = 0.2818, also in that unit, gives 1/m in 1/mₑ:

```
    0.02282    -0.01710    -0.00006
   -0.01710     0.02438     0.00002
   -0.00006     0.00002     0.00010
```

Its principal masses are 25 along [−1 1 0], over 30 along [1 1 0] and over 30 along (0.00, 0.00, 1.00). The conductivity mass of grains side by side is their harmonic mean, 63.4 mₑ, which says only that the band is flat and its carriers are localised. The Fermi level lies 0.249 eV from the edge, inside the gap, where one parabolic band of free electrons would hold 1.66×10¹⁵ per cm³. The density-of-states mass is therefore (1.00×10¹⁷/1.66×10¹⁵)^(2/3) = 15.4 mₑ.

With four different tenths of the k-points left out of the fit, though never the two at the edges, the conductivity mass is 63.52, 63.56, 63.61 and 63.48. Its largest change, 0.19 mₑ, is taken as the error from the sampling.

For electrons at 300 K, BoltzTraP2 returned these densities and conductivities, with σ/τ in 10¹⁶ S/(m s):

| Fermi level into the band (eV) | Electrons per cm³ | xx | xy | xz | yy | yz | zz |
| --- | --- | --- | --- | --- | --- | --- | --- |
| −0.270 | 1.00×10¹⁶ | 0.0022 | −0.0011 | −0.0001 | 0.0047 | 0.0000 | 0.0007 |
| −0.250 | 2.17×10¹⁶ | 0.0048 | −0.0024 | −0.0002 | 0.0102 | −0.0001 | 0.0015 |
| −0.230 | 4.70×10¹⁶ | 0.0105 | −0.0051 | −0.0005 | 0.0222 | −0.0002 | 0.0033 |
| −0.210 | 1.02×10¹⁷ | 0.0227 | −0.0111 | −0.0012 | 0.0481 | −0.0004 | 0.0072 |
| −0.190 | 2.21×10¹⁷ | 0.0492 | −0.0240 | −0.0025 | 0.1043 | −0.0009 | 0.0156 |
| −0.170 | 4.79×10¹⁷ | 0.1066 | −0.0520 | −0.0054 | 0.2260 | −0.0020 | 0.0338 |
| −0.150 | 1.04×10¹⁸ | 0.2310 | −0.1126 | −0.0117 | 0.4895 | −0.0043 | 0.0732 |
| −0.130 | 2.25×10¹⁸ | 0.4998 | −0.2437 | −0.0253 | 1.0594 | −0.0093 | 0.1583 |
| −0.110 | 4.86×10¹⁸ | 1.0792 | −0.5265 | −0.0546 | 2.2886 | −0.0201 | 0.3410 |
| −0.090 | 1.05×10¹⁹ | 2.3203 | −1.1328 | −0.1168 | 4.9249 | −0.0430 | 0.7297 |
| −0.070 | 2.25×10¹⁹ | 4.9421 | −2.4169 | −0.2466 | 10.5110 | −0.0909 | 1.5390 |
| −0.050 | 4.79×10¹⁹ | 10.3265 | −5.0675 | −0.5060 | 22.0539 | −0.1863 | 3.1500 |
| −0.030 | 9.98×10¹⁹ | 20.7791 | −10.2653 | −0.9814 | 44.7478 | −0.3610 | 6.0815 |

Between those rows, the 1.0×10¹⁷ electrons per cm³ of a net doping of 10¹⁷ have this σ/τ, in the same unit:

```
    0.022285    -0.010865    -0.001130
   -0.010865     0.047221    -0.000417
   -0.001130    -0.000417     0.007069
```

Dividing by ne²/mₑ = 0.2818, also in that unit, gives 1/m in 1/mₑ:

```
    0.07908    -0.03856    -0.00401
   -0.03856     0.16757    -0.00148
   -0.00401    -0.00148     0.02509
```

Its principal masses are 5.5 along [−1 2 0], 15 along [2 1 0] and over 30 along [0 −1 2]. The conductivity mass of grains side by side is their harmonic mean, 11.0 mₑ. The Fermi level lies 0.210 eV from the edge, inside the gap, where one parabolic band of free electrons would hold 7.30×10¹⁵ per cm³. The density-of-states mass is therefore (1.00×10¹⁷/7.30×10¹⁵)^(2/3) = 5.72 mₑ.

With four different tenths of the k-points left out of the fit, though never the two at the edges, the conductivity mass is 11.05, 11.04, 11.03 and 11.05. Its largest change, 0.015 mₑ, is taken as the error from the sampling. BoltzTraP2's four fits and sums, for both carriers, took 28 s on 4 CPUs (AMD EPYC).

Hotter carriers reach further from the edge, where a band is no longer a parabola and other valleys begin:

| Carriers | T (K) | Lightest | Middle | Heaviest | Conductivity mass | Density-of-states mass |
| --- | --- | --- | --- | --- | --- | --- |
| holes | 300 | 24.6 | over 30 | over 30 | over 30 | 15.4 |
| holes | 600 | over 30 | over 30 | over 30 | over 30 | 10.9 |
| holes | 900 | over 30 | over 30 | over 30 | over 30 | 9.10 |
| electrons | 300 | 5.49 | 15.4 | over 30 | 11.0 | 5.72 |
| electrons | 600 | 11.3 | over 30 | over 30 | 23.6 | 5.67 |
| electrons | 900 | 17.9 | over 30 | over 30 | over 30 | 5.05 |

### The undoped crystal

A band holds carriers as N = 2(m kT/2πħ²)^(3/2) levels at its edge would, with m the density-of-states mass above. Heat then excites nᵢ = √(N_c N_v) exp(−E_g/2kT) of each kind. The gap is 5.998 + 6.190 = 12.188 eV, with the correction from the dielectric-dependent hybrid of r²SCAN, and is kept at its value for atoms at rest. Hybrids differ in how much exact exchange they mix in, and so in the gap. In the calculation of this polymorph's optics, HSE06 widens it by 7.760 − 5.987 = 1.773 eV. That would multiply nᵢ at 300 K by exp((6.190 − 1.773) eV/2kT), which is about 1.3×10³⁷, and shows how uncertain nᵢ is.

| T (K) | N_c (per cm³) | N_v (per cm³) | E_g/2kT | nᵢ (per cm³) | Fermi level above the valence top (eV) |
| --- | --- | --- | --- | --- | --- |
| 300 | 3.44×10²⁰ | 1.51×10²¹ | 235.72 | 3.05×10⁻⁸² | 6.113 |
| 600 | 9.57×10²⁰ | 2.57×10²¹ | 117.86 | 1.02×10⁻³⁰ | 6.119 |
| 900 | 1.48×10²¹ | 3.58×10²¹ | 78.57 | 1.73×10⁻¹³ | 6.128 |

### Limits

A mass's error bar is its largest change when a tenth of the k-points is left out of the fit. That covers the sampling alone, and not the functional or the model. No Boltzmann mobility is given for holes. The holes' conductivity mass is over 3 electron masses, so they would go only about an atomic spacing between collisions, and band transport doesn't describe them. No Boltzmann mobility is given for electrons. The electrons' conductivity mass is over 3 electron masses, so they would go only about an atomic spacing between collisions, and band transport doesn't describe them. Whether the crystal can be doped is a question for its defects.

## Thermoelectric transport in Sc3Si2As3F32 (S6)

The bands are VASP's, in r²SCAN, with a Hubbard U where the polymorph has one.

The values are those of state S6, which stands for the polymorph. The bands, and any rates of scattering, are those of the calculation of the carriers.

### From the bands alone

The Seebeck coefficient S is the mean entropy that a carrier takes with it, over its charge. It depends on how the time between collisions changes with energy, and not on its size, so with few carriers, all of one kind, the bands nearly settle it. Rigid bands are filled to each doping. Two simple models show how much it hangs on the scattering: one time for all carriers, and a rate in proportion to the density of states, as sound waves give. σ/τ is the conductivity for each second of that one time. A mean S is tr(σS)/tr σ, in which each direction counts by its conductivity, so off-diagonal terms can put it outside the three entries shown. The second model's rate can turn the sign of S, which is that model's doing and no prediction. Where heat excites about as many carriers as the doping gives, electrons and holes cancel in S, which then hangs on the gap and on the ratio of their times.

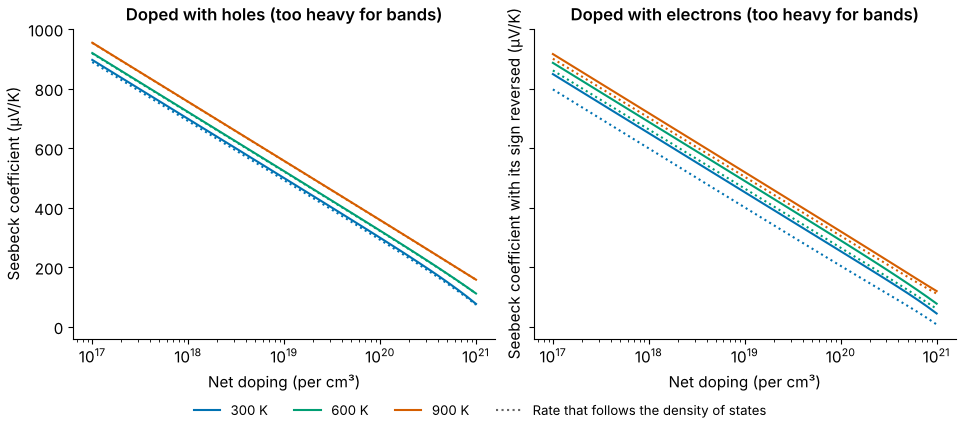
The Seebeck coefficient of Sc3Si2As3F32 (S6) from its bands alone, for grains side by side. Solid lines give every carrier the same time between collisions, and dotted ones a rate of scattering in proportion to the density of states. Where the carriers are too heavy for bands, the values are only formal.

With holes, which are too heavy for band transport, so that these are formal values, BoltzTraP2's sums give the following, with S in μV/K:

| T (K) | Net doping per cm³ | Fermi level into the band (eV) | S xx | S yy | S zz | Mean S | Mean S in the second model | σ/τ (S/(m s)) |
| --- | --- | --- | --- | --- | --- | --- | --- | --- |
| 300 | 10¹⁷ | −0.249 | +892 | +892 | +918 | +896 | +889 | 4.44×10¹³ |
| 300 | 3×10¹⁷ | −0.220 | +797 | +798 | +824 | +801 | +794 | 1.33×10¹⁴ |
| 300 | 10¹⁸ | −0.189 | +693 | +694 | +720 | +698 | +691 | 4.44×10¹⁴ |
| 300 | 3×10¹⁸ | −0.161 | +598 | +599 | +625 | +603 | +596 | 1.33×10¹⁵ |
| 300 | 10¹⁹ | −0.130 | +495 | +495 | +522 | +499 | +492 | 4.43×10¹⁵ |
| 300 | 3×10¹⁹ | −0.101 | +399 | +400 | +427 | +404 | +397 | 1.32×10¹⁶ |
| 300 | 10²⁰ | −0.069 | +294 | +295 | +324 | +299 | +292 | 4.30×10¹⁶ |
| 300 | 3×10²⁰ | −0.039 | +195 | +195 | +231 | +199 | +193 | 1.21×10¹⁷ |
| 300 | 10²¹ | −0.001 | +73 | +72 | +140 | +76 | +73 | 3.09×10¹⁷ |
| 600 | 10¹⁷ | −0.525 | +939 | +911 | +1049 | +919 | +918 | 2.00×10¹³ |
| 600 | 3×10¹⁷ | −0.468 | +844 | +816 | +954 | +825 | +823 | 5.99×10¹³ |
| 600 | 10¹⁸ | −0.406 | +741 | +712 | +850 | +721 | +719 | 2.00×10¹⁴ |
| 600 | 3×10¹⁸ | −0.349 | +646 | +617 | +756 | +626 | +625 | 5.99×10¹⁴ |
| 600 | 10¹⁹ | −0.287 | +542 | +514 | +652 | +522 | +521 | 1.99×10¹⁵ |
| 600 | 3×10¹⁹ | −0.230 | +447 | +419 | +558 | +427 | +426 | 5.94×10¹⁵ |
| 600 | 10²⁰ | −0.167 | +344 | +314 | +455 | +322 | +321 | 1.94×10¹⁶ |
| 600 | 3×10²⁰ | −0.107 | +248 | +215 | +364 | +225 | +224 | 5.50×10¹⁶ |
| 600 | 10²¹ | −0.036 | +146 | +98 | +270 | +111 | +111 | 1.47×10¹⁷ |
| 900 | 10¹⁷ | −0.813 | +1001 | +936 | +1123 | +954 | +953 | 1.19×10¹³ |
| 900 | 3×10¹⁷ | −0.728 | +907 | +842 | +1028 | +859 | +859 | 3.56×10¹³ |
| 900 | 10¹⁸ | −0.635 | +803 | +738 | +924 | +755 | +755 | 1.19×10¹⁴ |
| 900 | 3×10¹⁸ | −0.549 | +708 | +643 | +830 | +661 | +660 | 3.55×10¹⁴ |
| 900 | 10¹⁹ | −0.456 | +605 | +539 | +726 | +557 | +556 | 1.18×10¹⁵ |
| 900 | 3×10¹⁹ | −0.370 | +510 | +445 | +631 | +462 | +462 | 3.53×10¹⁵ |
| 900 | 10²⁰ | −0.276 | +407 | +340 | +528 | +358 | +358 | 1.16×10¹⁶ |
| 900 | 3×10²⁰ | −0.188 | +314 | +243 | +435 | +263 | +262 | 3.32×10¹⁶ |
| 900 | 10²¹ | −0.086 | +219 | +133 | +334 | +158 | +158 | 9.41×10¹⁶ |

With four different tenths of the k-points left out of the fit, the mean S at 300 K and 10¹⁹ holes per cm³ is +499.1, +499.0, +499.1 and +499.0.

With electrons, which are too heavy for band transport, so that these are formal values, BoltzTraP2's sums give the following, with S in μV/K:

| T (K) | Net doping per cm³ | Fermi level into the band (eV) | S xx | S yy | S zz | Mean S | Mean S in the second model | σ/τ (S/(m s)) |
| --- | --- | --- | --- | --- | --- | --- | --- | --- |
| 300 | 10¹⁷ | −0.210 | −844 | −859 | −795 | −848 | −797 | 2.55×10¹⁴ |
| 300 | 3×10¹⁷ | −0.182 | −749 | −764 | −700 | −754 | −702 | 7.66×10¹⁴ |
| 300 | 10¹⁸ | −0.151 | −645 | −661 | −596 | −650 | −599 | 2.55×10¹⁵ |
| 300 | 3×10¹⁸ | −0.123 | −550 | −566 | −502 | −555 | −504 | 7.64×10¹⁵ |
| 300 | 10¹⁹ | −0.091 | −447 | −462 | −398 | −452 | −400 | 2.54×10¹⁶ |
| 300 | 3×10¹⁹ | −0.062 | −352 | −367 | −303 | −357 | −306 | 7.51×10¹⁶ |
| 300 | 10²⁰ | −0.030 | −248 | −264 | −198 | −253 | −204 | 2.39×10¹⁷ |
| 300 | 3×10²⁰ | +0.002 | −152 | −168 | −100 | −158 | −112 | 6.32×10¹⁷ |
| 300 | 10²¹ | +0.046 | −35 | −53 | +16 | −44 | −7 | 1.37×10¹⁸ |
| 600 | 10¹⁷ | −0.474 | −890 | −886 | −887 | −886 | −861 | 1.19×10¹⁴ |
| 600 | 3×10¹⁷ | −0.417 | −795 | −791 | −793 | −792 | −766 | 3.58×10¹⁴ |
| 600 | 10¹⁸ | −0.355 | −692 | −687 | −689 | −688 | −662 | 1.19×10¹⁵ |
| 600 | 3×10¹⁸ | −0.298 | −597 | −592 | −594 | −593 | −568 | 3.58×10¹⁵ |
| 600 | 10¹⁹ | −0.236 | −493 | −488 | −491 | −489 | −464 | 1.19×10¹⁶ |
| 600 | 3×10¹⁹ | −0.178 | −398 | −393 | −396 | −394 | −369 | 3.54×10¹⁶ |
| 600 | 10²⁰ | −0.115 | −294 | −288 | −294 | −290 | −265 | 1.14×10¹⁷ |
| 600 | 3×10²⁰ | −0.054 | −198 | −189 | −205 | −192 | −169 | 3.15×10¹⁷ |
| 600 | 10²¹ | +0.024 | −92 | −68 | −137 | −77 | −60 | 7.61×10¹⁷ |
| 900 | 10¹⁷ | −0.745 | −940 | −898 | −981 | −916 | −900 | 7.88×10¹³ |
| 900 | 3×10¹⁷ | −0.660 | −846 | −804 | −887 | −821 | −806 | 2.37×10¹⁴ |
| 900 | 10¹⁸ | −0.566 | −742 | −700 | −783 | −717 | −702 | 7.88×10¹⁴ |
| 900 | 3×10¹⁸ | −0.481 | −647 | −605 | −689 | −623 | −607 | 2.36×10¹⁵ |
| 900 | 10¹⁹ | −0.387 | −543 | −501 | −585 | −519 | −503 | 7.86×10¹⁵ |
| 900 | 3×10¹⁹ | −0.302 | −449 | −406 | −491 | −424 | −409 | 2.34×10¹⁶ |
| 900 | 10²⁰ | −0.207 | −346 | −301 | −390 | −320 | −305 | 7.63×10¹⁶ |
| 900 | 3×10²⁰ | −0.117 | −253 | −203 | −303 | −224 | −210 | 2.14×10¹⁷ |
| 900 | 10²¹ | −0.004 | −161 | −84 | −228 | −119 | −111 | 5.66×10¹⁷ |

With four different tenths of the k-points left out of the fit, the mean S at 300 K and 10¹⁹ electrons per cm³ is −451.6, −451.6, −451.7 and −451.6.

### Limits

The error bar on a Seebeck coefficient from the bands alone is its largest change when a tenth of the k-points is left out of the fit. That covers the sampling alone, and not the functional or the model. No power factor is given for holes. The holes' conductivity mass is over 3 electron masses, so they would go only about an atomic spacing between collisions, and band transport doesn't describe them. No power factor is given for electrons. The electrons' conductivity mass is over 3 electron masses, so they would go only about an atomic spacing between collisions, and band transport doesn't describe them. The holes are so heavy that they may hop, and the Seebeck coefficient of a band then doesn't apply. The electrons are so heavy that they may hop, and the Seebeck coefficient of a band then doesn't apply. The bands are taken as rigid, and as they are at 0 K. Whether the crystal can be doped so far, or survives these temperatures, isn't decided here.
